# Simulated properties of SrMnAg2I8, polymorph S19

The nominal charges in SrMnAg2I8 are Sr +2, Mn +4, Ag +1 and I -1. A structure search gave the polymorphs and their orderings their names. “The learned potential” is the interatomic potential of that search. Our DFT code, like VASP, is a plane-wave DFT code. r²SCAN+EpsX is a hybrid whose share of exact exchange is set by the crystal's calculated ε∞. These logs supplement a report on the compound, whose other calculations supply the inputs that aren't derived here.

S19, an ordered state, as relaxed in r²SCAN+rVV10 with no U, in fractional coordinates:
P21; a 11.292, b 4.489, c 17.367, α 90.0, β 100.8, γ 90.0
Sr 2a 0.482 0.186 0.843
Mn 2a 0.496 0.713 0.599
Ag 2a 0.863 0.514 0.973
Ag 2a 0.146 0.923 0.693
I 2a 0.734 0.183 0.165
I 2a 0.630 0.687 0.973
I 2a 0.979 0.595 0.580
I 2a 0.631 0.691 0.750
I 2a 0.343 0.195 0.641
I 2a 0.953 0.310 0.724
I 2a 0.643 0.193 0.553
I 2a 0.946 0.045 0.890
Sr has 8 I at 3.28–3.65 Å; Mn has 6 I at 2.77–3.07 Å; Ag has 4 I at 2.75–3.02 Å; I–I contacts of 2.88–3.13 Å.
By those neighbours, the Sr polyhedra share edges and faces with one another and form chains; the Mn polyhedra share edges with one another and form chains; the Ag polyhedra share corners and edges with one another and form isolated groups and chains. All the bonds between cations and anions together form a three-dimensional network.

A calculation below may use another cell or other axes, or relax the structure again.

## Magnetism of SrMnAg2I8, polymorph S19

These runs look for the magnetic ground state. They fix a Hubbard U, try several fillings of the open shells, and go on to compare spin orders where there are any to compare.

Starting structure, polymorph S19, as r²SCAN+rVV10 relaxed it
atoms  volume (Å³ an atom)
24     36.029

Our DFT code, linear response in r²SCAN+U, polymorph S19, in a first state, with U in = Mn 4.0 eV, cell repeated 2×1×1
Crystal: 48 atoms, lattice volume = 1729.379 Å³
Mn (atom 0 and its equivalents): n₀ = 5.2077, χ₀ = -0.0631 eV⁻¹, χ = -0.0544 eV⁻¹, U = 2.542 eV

Our DFT code, linear response in r²SCAN+U, polymorph S19, in the lowest state of the search below, with U in = Mn 2.54 eV, cell repeated 2×1×1
Crystal: 48 atoms, lattice volume = 1729.379 Å³
Mn (atom 0 and its equivalents): n₀ = 5.2458, χ₀ = -0.0800 eV⁻¹, χ = -0.0656 eV⁻¹, U = 2.740 eV

U by element, polymorph S19. The U used comes from the state before the last search, as the mean over that element's sites, and the last column is how far it moves when recalculated in that search's lowest state
element  U used (eV)  from             change (eV)
Mn       2.54         linear response  0.2

Occupation-matrix control in r²SCAN+U, polymorph S19, Mn with 3 electrons: 12 of 12 starts converged, and the lowest 10 end within 1 meV an ion of each other
above lowest (eV an ion)  gap (eV)  moments (μB)
0.0000                    1.06      Mn +4.60,+4.60

Our DFT code, U-ramping in r²SCAN+U, polymorph S19 (some columns)
ramp step   1: up U = 0.0000 eV  F+E_penalty+E_count = -165800.67812576 eV  (n_scf = 26, accepted)
ramp step   2: up U = 0.2500 eV  F+E_penalty+E_count = -165800.59966779 eV  (n_scf = 10, accepted)
ramp step   3: up U = 0.5000 eV  F+E_penalty+E_count = -165800.52313844 eV  (n_scf = 10, accepted)
ramp step   4: up U = 1.0000 eV  F+E_penalty+E_count = -165800.37571561 eV  (n_scf = 11, accepted)
ramp step   5: up U = 1.5000 eV  F+E_penalty+E_count = -165800.23556395 eV  (n_scf = 11, accepted)
ramp step   6: up U = 2.2500 eV  F+E_penalty+E_count = -165800.03834435 eV  (n_scf = 12, accepted)
ramp step   7: up U = 2.5400 eV  F+E_penalty+E_count = -165799.96609540 eV  (n_scf = 10, accepted)

The routes to the ground state at that U, polymorph S19. Each is named for its start, which the run is free to leave. The fillings tried have the nominal charge's count of electrons, or one within an electron of it. Where none of them beat the state that the search began with, an element's lowest filling is that state's
route                          E (eV)         gap (eV)  moments (μB)
lowest of all                  -165799.9661   1.065     Mn +4.60,+4.60
each element's lowest filling  -165799.96609  1.065     Mn +4.60,+4.60
Our code's search              -165799.96609  1.065     Mn +4.60,+4.60
U-ramping                      -165799.9661   1.065     Mn +4.60,+4.60

The state that goes on, after relaxation of the cell and atoms in r²SCAN+U+D4, polymorph S19
state      atoms  volume (Å³ an atom)  space group  E (eV)        gap (eV)  moments (μB)
filling 1  24     36.792               P2_1         -165802.9888  1.096     Mn +4.63,+4.63

The primitive cell to which the supercells and wavevectors below refer, and its spins, polymorph S19
a =  -0.0006  -4.5162   0.0003  (Å; length 4.516)
b = -11.3911  -0.0016  -0.1123  (Å; length 11.392)
c =   3.3127   0.0016 -17.1315  (Å; length 17.449)
element  fractional position   moment (μB)
Mn       0.7875 0.5054 0.4005  +4.63
Mn       0.2868 0.4944 0.5998  +4.63

Collinear spin orders in r²SCAN+U, polymorph S19: the lowest 14 of 24, each against parallel spins in its own supercell (rows of the matrix on the primitive cell)
supercell    spins     above parallel (meV a primitive cell)  gap (eV)
101/011/004  uududdud  -0.148                                 1.12
101/010/004  uuuudddd  -0.136                                 1.12
101/011/004  uuuudddd  -0.127                                 1.11
101/012/004  uuuudddd  -0.127                                 1.12
101/010/004  uuuududd  -0.063                                 1.12
101/012/004  uuuududd  -0.056                                 1.11
100/011/002  uudd      -0.046                                 1.14
101/010/003  uududd    0.002                                  1.12
101/011/003  uududd    0.014                                  1.10
101/011/003  uuuudd    0.099                                  1.08
101/011/002  uudd      0.564                                  1.13
101/010/002  uudd      0.586                                  1.14
101/011/002  uuud      1.821                                  1.10
101/011/003  ududdu    2.257                                  1.13

The order that is called the lowest from here on, polymorph S19
uudd in 100/011/002
It lies 0.102 meV a primitive cell above uududdud in 101/011/004, and is taken because a near-tie goes to the earlier supercell in a fixed list, and to parallel spins.

Heisenberg fit, E = −Σ J s·s′ over pairs of unit spins within 13.5 Å, polymorph S19: 24 orders, rms energy 2.751 meV, rms miss of an order that is left out 0.025 meV
pair   distance (Å)  pairs a cell  J (meV)  error (meV)
Mn–Mn  4.16–4.17     2             1.589    0.003
Mn–Mn  4.52–4.52     2             -0.623   0.003
Mn–Mn  7.62–7.63     2             -0.051   0.003
Mn–Mn  9.03–9.03     2             -0.076   0.002
Mn–Mn  11.39–11.40   4             -0.001   0.002
Mn–Mn  11.82–11.82   2             -0.002   0.004
Mn–Mn  12.25–12.26   4             -0.002   0.002
Mn–Mn  12.82–12.82   2             -0.001   0.003
Mn–Mn  13.07–13.07   2             -0.004   0.002

Our DFT code, HSE06, polymorph S19, the lowest order, run in supercell 100/011/002
Crystal: 48 atoms, lattice volume = 1766.005 Å³
Magnetization: 0.0000 μB (398.0000 up, 398.0000 down)
Absolute magnetization: 20.1213 μB (∫|ρ↑−ρ↓|, with the PAW one-centre terms)
E sigma→0 (E₀):  -331129.065437 eV

Our DFT code, HSE06, polymorph S19, a rival (uu in 100/010/001), run in supercell 100/011/002
Crystal: 48 atoms, lattice volume = 1766.005 Å³
Magnetization: 20.0000 μB (408.0000 up, 388.0000 down)
Absolute magnetization: 20.1328 μB (∫|ρ↑−ρ↓|, with the PAW one-centre terms)
E sigma→0 (E₀):  -331129.065287 eV

That rival above the lowest order, polymorph S19. It is the closest among the orders that fit one supercell with the lowest, kept their moments before the hybrid and differ from it in the fitted pairs' alignments. The hybrid's difference is rounded to a hundredth of a meV
functional  meV a primitive cell
r²SCAN+U    0.046
HSE06       0.070
other orders that lie below that rival in r²SCAN+U and weren't run in HSE06: 6, the nearest within 0.010 meV of the lowest

Classical Monte Carlo on the fitted couplings, without anisotropy, polymorph S19. The order parameter m is the root of the spins' share in their strongest wavevector, and the other columns are the largest cell's. χ is from the net moment's mean square with nothing subtracted, so in a cell with a net moment it grows with the cell
T (K)  m, 576 spins  m, 1152 spins  m, 3120 spins  C (k_B a spin)  χ (μB/T a spin)  net moment / saturation  wavevector
0.364  0.313         0.341          0.255          1.08            0.801            0.004                    0.269 0 0.5
0.483  0.297         0.306          0.227          1.09            0.831            0.005                    0.269 0.1 0.333
0.641  0.299         0.261          0.186          1.10            0.867            0.006                    0.269 0 0.833
0.851  0.288         0.245          0.183          1.32            0.925            0.007                    0.269 0.1 0.833

Peaks in that Monte Carlo, polymorph S19
spins  peak of m's variance (K)  maximum of smoothed C (K)  its height (k_B a spin)
576    0.39                      1.3                        1.14
1152   0.39                      1.3                        1.31
3120   0.42                      1.85                       1.22
peak of m's variance for 8 sets of couplings drawn from the fit's errors, each cooled through half as many temperatures, 576 spins (K): 0.42, 0.41, 0.44, 0.44, 0.66, 0.46, 0.42, 0.43
their standard deviation (K): 0.08
m at the lowest temperature (0.364 K), from the smallest cell to the largest: 0.313, 0.341, 0.255
the largest cell's strongest wavevector at the 3 temperatures below the peak: 0.269 0 0.5 at 1; 0.269 0 0.333 at 1; 0.269 0 0.167 at 1
its highest m there: 0.255, too low to establish an order with one wavevector

The lowest order after its own relaxation in r²SCAN+U+D4, polymorph S19. A supercell has its own k-mesh, so this energy doesn't compare with the primitive cell's
state         atoms  volume (Å³ an atom)  space group  E (eV)         gap (eV)  moments (μB)
lowest order  48     36.824               P2_1         -331606.05807  1.108     Mn +4.63,+4.63,-4.63,-4.63



Our DFT code, the lowest of the runs with spin–orbit coupling, polymorph S19. Fully relativistic potentials give this energy a zero of its own
Magnetization: |M| = 0.0000 μB,  M = (+0.0000, -0.0000, +0.0000) μB
E sigma→0 (E₀):  -331132.565955 eV
--- Hubbard shell moments (per corrected site; Tr N in electrons; μ in μ_B) ---
  shell 0 (Mn): Tr N=5.2359  μ_S=(+4.4974, +0.0513, -1.5102)  μ_L=(+0.0181, +0.0006, -0.0065)  μ=(+4.5154, +0.0519, -1.5167)
  shell 1 (Mn): Tr N=5.2359  μ_S=(+4.4974, +0.0512, -1.5102)  μ_L=(+0.0180, -0.0002, -0.0065)  μ=(+4.5154, +0.0510, -1.5167)
  shell 2 (Mn): Tr N=5.2359  μ_S=(-4.4974, -0.0513, +1.5102)  μ_L=(-0.0181, -0.0006, +0.0065)  μ=(-4.5154, -0.0519, +1.5167)
  shell 3 (Mn): Tr N=5.2359  μ_S=(-4.4974, -0.0512, +1.5102)  μ_L=(-0.0180, +0.0002, +0.0065)  μ=(-4.5154, -0.0510, +1.5167)

Our DFT code, high-frequency dielectric tensor by linear response in HSE06, polymorph S19, and the hybrid's share of exact exchange
  4.039   -0.000   -0.630
 -0.000    4.390    0.004
 -0.630    0.004    6.478
3 / trace = 3 / 14.906 = 0.201
Our DFT code warned that the k-mesh looks too coarse for this response.

On the structure relaxed in r2SCAN+EpsX+D4, polymorph S19 (48 atoms, P2_1, 36.512 Å³ an atom). The gaps are between the points of a coarse k-mesh, and so are upper limits
method and order                E (eV)         gap (eV)  net moment (μB)  moments (μB)
r2SCAN+EpsX+D4, lowest order    -331607.00337  2.337     0.0              Mn +4.62,+4.62,-4.62,-4.62
r2SCAN+EpsX+D4, parallel spins  -331607.00329  2.291     20.0             Mn +4.62,+4.62,+4.62,+4.62
HSE06+D4, lowest order          -331144.42167  1.755     0.0              Mn +4.59,+4.59,-4.59,-4.59

The lowest order's own cell after that relaxation, and its moments over 0.3 μB, polymorph S19
a =  -0.0005  -4.4922   0.0001  (Å; length 4.492)
b =  -8.0716  -0.0008 -17.1872  (Å; length 18.988)
c =  14.7255   0.0020 -16.9793  (Å; length 22.475)
element  fractional position   moment (μB)
Mn       0.7890 0.4534 0.9473  +4.62
Mn       0.2888 0.5467 0.0529  +4.62
Mn       0.7890 0.9534 0.4473  -4.62
Mn       0.2888 0.0467 0.5529  -4.62

### Limits

An order is the lowest only among the collinear ones that were tried, and on the one state of the open shells that they started from. Any temperature is for classical spins with fitted couplings. For an open f shell that isn't half filled, those leave out the shell's large anisotropy, and the temperature is no prediction.

## Charges and bonding of SrMnAg2I8 in polymorph S19

It is one ordered structure, in space group P21.

Bader's analysis divides space at the surfaces across which the electron density has no gradient, so that each nucleus has a basin. The basins were found in the density of all electrons, rebuilt from the projector-augmented waves, with the weights of Yu and Trinkle in critic2. The smooth valence density was then added up in them, since a grid can't resolve the cusps at the nuclei.

The cell has 24 atoms, and these vectors in Å, which fix the axes x, y and z and all fractional coordinates: a₁ = (0.0000, -4.4887, 0.0000); a₂ = (-11.2923, 0.0000, -0.0653); a₃ = (3.3537, 0.0000, -17.0397). The density is that of r²SCAN+rVV10 in VASP at 600 eV, on a 5×2×2 mesh of k-points, and is tabulated on a grid of 80×192×300 points. A Hubbard U − J of 1.8 eV on the d shell of Mn is added, as calculated in VASP for this composition, chosen within the range tried to match HSE06's moment, and the structure is kept as it was relaxed, without a U and with the relaxation's own spins. The spins are in the lowest collinear order that was found for a cell of 24 atoms, with all parallel.

```
       N       E                     dE             d eps       ncg     rms          rms(c)
DAV:   1     0.236484994349E+04    0.23648E+04   -0.12375E+05 10500   0.166E+03
DAV:   2    -0.234216862335E+03   -0.25991E+04   -0.24602E+04 12705   0.702E+02
DAV:   3    -0.596365841593E+03   -0.36215E+03   -0.34590E+03 13425   0.238E+02
DAV:   4    -0.635075851734E+03   -0.38710E+02   -0.36346E+02 12480   0.657E+01
DAV:   5    -0.639758917648E+03   -0.46831E+01   -0.45517E+01 13575   0.243E+01
DAV:   6    -0.640316085292E+03   -0.55717E+00   -0.54891E+00 10335   0.657E+00    0.408E+01
DAV:   7    -0.553742260611E+03    0.86574E+02   -0.13349E+02 12240   0.982E+01    0.410E+01
DAV:   8    -0.549653189016E+03    0.40891E+01   -0.71706E+01 12975   0.113E+02    0.254E+01
DAV:   9    -0.550960230667E+03   -0.13070E+01   -0.53929E+00 12630   0.145E+01    0.202E+01
DAV:  10    -0.552561130156E+03   -0.16009E+01   -0.26427E+00 12255   0.210E+01    0.119E+01
DAV:  11    -0.552686010785E+03   -0.12488E+00   -0.30400E+00 12885   0.267E+01    0.540E+00
DAV:  12    -0.552646472158E+03    0.39539E-01   -0.10385E+00 13200   0.626E+00    0.586E+00
DAV:  13    -0.552672665279E+03   -0.26193E-01   -0.56261E-02 12120   0.123E+00    0.561E+00
DAV:  14    -0.552746988130E+03   -0.74323E-01   -0.76293E-02 12915   0.378E+00    0.306E+00
DAV:  15    -0.552776413801E+03   -0.29426E-01   -0.11259E-01 12420   0.372E+00    0.168E+00
DAV:  16    -0.552776951555E+03   -0.53775E-03   -0.27277E-02 12840   0.195E+00    0.753E-01
DAV:  17    -0.552776961250E+03   -0.96951E-05   -0.52820E-03 13560   0.432E-01    0.509E-01
DAV:  18    -0.552775352365E+03    0.16089E-02   -0.26159E-03 12810   0.911E-01    0.286E-01
DAV:  19    -0.552774652403E+03    0.69996E-03   -0.29172E-03 13245   0.439E-01    0.176E-01
DAV:  20    -0.552774245347E+03    0.40706E-03   -0.71477E-04 13335   0.283E-01    0.943E-02
DAV:  21    -0.552774033495E+03    0.21185E-03   -0.55248E-04 12855   0.208E-01    0.592E-02
DAV:  22    -0.552773972803E+03    0.60692E-04   -0.38869E-04 11865   0.961E-02    0.494E-02
DAV:  23    -0.552773944534E+03    0.28269E-04   -0.70542E-05 11325   0.538E-02    0.383E-02
DAV:  24    -0.552773954206E+03   -0.96713E-05   -0.37898E-05  9090   0.304E-02    0.364E-02
DAV:  25    -0.552773943396E+03    0.10809E-04   -0.72780E-06  5850   0.620E-02    0.226E-02
DAV:  26    -0.552773928141E+03    0.15255E-04   -0.24189E-05  7500   0.683E-02    0.138E-02
DAV:  27    -0.552773923092E+03    0.50489E-05   -0.76808E-06  6000   0.381E-02
   1 F= -.55277392E+03 E0= -.55277392E+03  d E =-.826141E-15  mag=    10.0000
```

This is critic2's table, with the atoms in order of atomic number. Volumes are in bohr³, each of 0.14818 Å³. The last column has the valence electrons in each basin, and the columns cp, ncp and mult, which label the sites, aren't used. Nor are Pop and Lap, the sums of the whole density and its Laplacian, which the cusps spoil.

```
* Integrated atomic properties
# Integrable properties 1 to 4
# Id   cp   ncp   Name  Z   mult     Volume            Pop             Lap          electrons
  1    1    1      Mn   25  --   9.37768788E+01  2.47065136E+01 -2.19822747E-02  1.37906318E+01
  2    2    1      Mn   25  --   9.37768788E+01  2.47065136E+01 -2.19822749E-02  1.37906318E+01
  3    3    2      Sr   38  --   1.37890900E+02  3.53245645E+01 -7.37406361E-01  8.45936251E+00
  4    4    2      Sr   38  --   1.37890900E+02  3.53245645E+01 -7.37406345E-01  8.45936251E+00
  5    5    3      Ag   47  --   1.66726521E+02  4.84294394E+01  4.79793040E+00  1.86484638E+01
  6    6    3      Ag   47  --   1.66726521E+02  4.84294394E+01  4.79793040E+00  1.86484638E+01
  7    7    4      Ag   47  --   1.52857201E+02  5.57421857E+01  3.33072130E-02  1.86473651E+01
  8    8    4      Ag   47  --   1.52857201E+02  5.57421857E+01  3.33072142E-02  1.86473651E+01
  9    9    5      I    53  --   3.08364060E+02  5.20201986E+01 -2.41173813E-01  7.62088522E+00
  10   10   6      I    53  --   2.96636693E+02  9.44936950E+01 -8.48744167E+00  7.61638485E+00
  11   11   7      I    53  --   2.94511333E+02  5.19956172E+01  2.23541413E-01  7.09933526E+00
  12   12   6      I    53  --   2.96636693E+02  9.44936950E+01 -8.48744173E+00  7.61638485E+00
  13   13   8      I    53  --   3.22370235E+02  5.27157164E+01  3.82207679E+00  7.68627999E+00
  14   14   9      I    53  --   2.93019034E+02  5.18740557E+01  9.95719728E-02  7.59906680E+00
  15   15   10     I    53  --   2.67676126E+02  5.29456769E+01  2.83873255E-01  6.97439875E+00
  16   16   5      I    53  --   3.08364060E+02  5.20201986E+01 -2.41173703E-01  7.62088522E+00
  17   17   11     I    53  --   3.03876215E+02  5.18779614E+01 -2.30262532E-01  7.60427741E+00
  18   18   11     I    53  --   3.03876215E+02  5.18779614E+01 -2.30262526E-01  7.60427741E+00
  19   19   7      I    53  --   2.94511333E+02  5.19956172E+01  2.23541410E-01  7.09933526E+00
  20   20   12     I    53  --   2.79904098E+02  5.17303507E+01  4.57965580E-01  7.25354942E+00
  21   21   9      I    53  --   2.93019034E+02  5.18740557E+01  9.95719729E-02  7.59906680E+00
  22   22   8      I    53  --   3.22370235E+02  5.27157164E+01  3.82207678E+00  7.68627999E+00
  23   23   12     I    53  --   2.79904098E+02  5.17303507E+01  4.57965586E-01  7.25354942E+00
  24   24   10     I    53  --   2.67676126E+02  5.29456769E+01  2.83873253E-01  6.97439875E+00
------------------------------------------------------------------------------------------------
  Sum                            5.83521859E+03  1.24771195E+03 -2.23738805E-11  2.38000002E+02
```

critic2 took 6.9 s, reading the grids included, with 16 threads (AMD EPYC).

The basins hold 238.000 of the cell's 238 valence electrons, and fill 864.69 of its 864.69 Å³. An atom's charge is the valence count that the calculation gives it, less the electrons N in its basin. Its radius is that of a sphere of the basin's volume.

The moments are sums of VASP's spin density in soft-edged spheres round the atoms, as large as can be without overlapping (radii Mn 1.26 Å). They miss the spin between the spheres, so they can lie below VASP's projected moments.

| Site | Atoms | Fractional position | Valence | N | Charge (e) | Volume (Å³) | Radius (Å) | Moment in a sphere (μB) |
| --- | --- | --- | --- | --- | --- | --- | --- | --- |
| Sr | 2 | 0.314 0.518 0.157 | 10 | 8.459 | +1.541 | 20.43 | 1.70 | 0.00, 0.00 |
| Mn | 2 | 0.787 0.504 0.401 | 15 | 13.791 | +1.209 | 13.90 | 1.49 | +4.59, +4.59 |
| Ag1 | 2 | 0.986 0.137 0.027 | 19 | 18.648 | +0.352 | 24.71 | 1.81 | 0.00, 0.00 |
| Ag2 | 2 | 0.577 0.854 0.307 | 19 | 18.647 | +0.353 | 22.65 | 1.76 | 0.00, 0.00 |
| I1 | 2 | 0.317 0.266 0.835 | 7 | 7.621 | -0.621 | 45.69 | 2.22 | 0.00, 0.00 |
| I2 | 2 | 0.813 0.370 0.027 | 7 | 7.616 | -0.616 | 43.96 | 2.19 | 0.00, 0.00 |
| I3 | 2 | 0.905 0.021 0.420 | 7 | 7.099 | -0.099 | 43.64 | 2.18 | 0.00, 0.00 |
| I4 | 2 | 0.809 0.369 0.250 | 7 | 7.686 | -0.686 | 47.77 | 2.25 | +0.01, +0.01 |
| I5 | 2 | 0.305 0.657 0.359 | 7 | 7.599 | -0.599 | 43.42 | 2.18 | +0.03, +0.03 |
| I6 | 2 | 0.190 0.047 0.276 | 7 | 6.974 | +0.026 | 39.67 | 2.12 | 0.00, 0.00 |
| I7 | 2 | 0.307 0.357 0.447 | 7 | 7.604 | -0.604 | 45.03 | 2.21 | +0.05, +0.05 |
| I8 | 2 | 0.455 0.054 0.110 | 7 | 7.253 | -0.253 | 41.48 | 2.15 | 0.00, 0.00 |

For an error bar the charges were found again in r²SCAN+U with lighter settings: 500 eV, a 2×1×1 mesh, a grid of 64×160×240 points and no rVV10.

```
* Integrated atomic properties
# Integrable properties 1 to 4
# Id   cp   ncp   Name  Z   mult     Volume            Pop             Lap          electrons
  1    1    1      Mn   25  --   9.31500456E+01  2.27826642E+01 -7.32302597E-02  1.37745082E+01
  2    2    1      Mn   25  --   9.31500456E+01  2.27826642E+01 -7.32302597E-02  1.37745082E+01
  3    3    2      Sr   38  --   1.37735194E+02  4.11389520E+01 -2.85832887E-01  8.45225670E+00
  4    4    2      Sr   38  --   1.37735194E+02  4.11389520E+01 -2.85832887E-01  8.45225670E+00
  5    5    3      Ag   47  --   1.66666707E+02  4.51869023E+01  1.36459154E-01  1.86373329E+01
  6    6    3      Ag   47  --   1.66666707E+02  4.51869023E+01  1.36459154E-01  1.86373329E+01
  7    7    4      Ag   47  --   1.53264599E+02  4.52403403E+01 -3.06219732E-02  1.86453907E+01
  8    8    4      Ag   47  --   1.53264599E+02  4.52403403E+01 -3.06219732E-02  1.86453907E+01
  9    9    5      I    53  --   3.08288210E+02  5.11982476E+01 -4.09241724E-01  7.62295502E+00
  10   10   6      I    53  --   2.96655545E+02  5.20613399E+01 -7.28948800E-01  7.62089679E+00
  11   11   7      I    53  --   2.94442418E+02  5.18083830E+01 -6.55495135E-02  7.10217281E+00
  12   12   6      I    53  --   2.96655545E+02  5.20613399E+01 -7.28948800E-01  7.62089679E+00
  13   13   8      I    53  --   3.22325946E+02  5.77012807E+01  9.58297556E-01  7.68801236E+00
  14   14   9      I    53  --   2.93270340E+02  5.23376689E+01 -6.00913426E-01  7.60759938E+00
  15   15   10     I    53  --   2.67433978E+02  5.13632123E+01  2.05904817E-02  6.96896371E+00
  16   16   5      I    53  --   3.08288210E+02  5.11982476E+01 -4.09241724E-01  7.62295502E+00
  17   17   11     I    53  --   3.04124650E+02  5.19757979E+01  8.58037168E-01  7.61087506E+00
  18   18   11     I    53  --   3.04124650E+02  5.19757979E+01  8.58037168E-01  7.61087506E+00
  19   19   7      I    53  --   2.94442418E+02  5.18083830E+01 -6.55495135E-02  7.10217281E+00
  20   20   12     I    53  --   2.80251663E+02  5.13336452E+01  2.20954224E-01  7.26903834E+00
  21   21   9      I    53  --   2.93270340E+02  5.23376689E+01 -6.00913426E-01  7.60759938E+00
  22   22   8      I    53  --   3.22325946E+02  5.77012807E+01  9.58297556E-01  7.68801236E+00
  23   23   12     I    53  --   2.80251663E+02  5.13336452E+01  2.20954224E-01  7.26903834E+00
  24   24   10     I    53  --   2.67433978E+02  5.13632123E+01  2.05904812E-02  6.96896371E+00
------------------------------------------------------------------------------------------------
  Sum                            5.83521859E+03  1.14825687E+03 -2.08283807E-11  2.38000004E+02
```

critic2 took 4.6 s, reading the grids included, with 16 threads (Intel(R) Xeon(R) Processor).

Then they were found with those settings in the hybrid HSE06, with no U.

```
       N       E                     dE             d eps       ncg     rms          rms(c)
DAV:   1    -0.879192232724E+02   -0.87919E+02   -0.30613E+00  1740   0.128E+01    0.307E+00
DAV:   2    -0.879843747087E+02   -0.65151E-01   -0.56380E-01  1920   0.278E+00    0.509E+00
DAV:   3    -0.879809889244E+02    0.33858E-02   -0.42373E-02  2190   0.177E+00    0.561E+00
DAV:   4    -0.879782028747E+02    0.27860E-02   -0.12874E-02  2010   0.928E-01    0.440E+00
DAV:   5    -0.879775781272E+02    0.62475E-03   -0.27745E-03  1470   0.340E-01    0.336E+00
DAV:   6    -0.879772676751E+02    0.31045E-03   -0.13913E-03  1170   0.163E-01    0.252E+00
DAV:   7    -0.879770432743E+02    0.22440E-03   -0.27941E-04   960   0.110E-01    0.189E+00
DAV:   8    -0.879769046545E+02    0.13862E-03   -0.19158E-04   960   0.113E-01    0.142E+00
DAV:   9    -0.879768238970E+02    0.80757E-04   -0.16388E-04   960   0.111E-01    0.106E+00
DAV:  10    -0.879767819376E+02    0.41959E-04   -0.16187E-04   960   0.111E-01    0.792E-01
DAV:  11    -0.879767609949E+02    0.20943E-04   -0.13341E-04   960   0.985E-02    0.591E-01
DAV:  12    -0.879767518645E+02    0.91305E-05   -0.11245E-04   960   0.981E-02    0.441E-01
DAV:  13    -0.879767490046E+02    0.28599E-05   -0.90666E-05   960   0.836E-02    0.328E-01
DAV:  14    -0.879767489556E+02    0.49018E-07   -0.70203E-05   960   0.798E-02
   1 F= -.87976749E+02 E0= -.87976749E+02  d E =-.259492E-16  mag=    10.0000
```

```
* Integrated atomic properties
# Integrable properties 1 to 4
# Id   cp   ncp   Name  Z   mult     Volume            Pop             Lap          electrons
  1    1    1      Mn   25  --   9.41735560E+01  2.27949916E+01 -7.91417614E-02  1.37877006E+01
  2    2    1      Mn   25  --   9.41735535E+01  2.27949910E+01 -7.91411329E-02  1.37877008E+01
  3    3    2      Sr   38  --   1.37880372E+02  4.11395979E+01 -3.42349024E-01  8.45286429E+00
  4    4    2      Sr   38  --   1.37880355E+02  4.11396004E+01 -3.42346248E-01  8.45286432E+00
  5    5    3      Ag   47  --   1.66222926E+02  4.51942008E+01  1.57454891E-01  1.86435747E+01
  6    6    3      Ag   47  --   1.66222869E+02  4.51941997E+01  1.57456757E-01  1.86435745E+01
  7    7    4      Ag   47  --   1.52962497E+02  4.52463069E+01 -2.87510824E-02  1.86514337E+01
  8    8    4      Ag   47  --   1.52962495E+02  4.52463092E+01 -2.87511275E-02  1.86514341E+01
  9    9    5      I    53  --   3.08455497E+02  5.11972743E+01 -4.07733536E-01  7.62121389E+00
  10   10   6      I    53  --   2.96794370E+02  5.20640472E+01 -5.04643568E-01  7.62160368E+00
  11   11   7      I    53  --   2.94692555E+02  5.18120897E+01 -7.17802938E-02  7.10585325E+00
  12   12   6      I    53  --   2.96794399E+02  5.20640556E+01 -5.04607714E-01  7.62160328E+00
  13   13   8      I    53  --   3.22163328E+02  5.76981924E+01  8.81415205E-01  7.68558452E+00
  14   14   9      I    53  --   2.93094046E+02  5.23327283E+01 -6.14822192E-01  7.60383789E+00
  15   15   10     I    53  --   2.66223374E+02  5.13299144E+01 -5.11352771E-02  6.93604400E+00
  16   16   5      I    53  --   3.08455443E+02  5.11972722E+01 -4.07709283E-01  7.62121315E+00
  17   17   11     I    53  --   3.03728500E+02  5.19695917E+01  7.84154262E-01  7.60667700E+00
  18   18   11     I    53  --   3.03728472E+02  5.19695883E+01  7.84146908E-01  7.60667686E+00
  19   19   7      I    53  --   2.94692618E+02  5.18120882E+01 -7.17913376E-02  7.10585417E+00
  20   20   12     I    53  --   2.81218301E+02  5.13496482E+01  2.77320912E-01  7.28361497E+00
  21   21   9      I    53  --   2.93094029E+02  5.23327266E+01 -6.14829395E-01  7.60383777E+00
  22   22   8      I    53  --   3.22163346E+02  5.76981968E+01  8.81391676E-01  7.68558468E+00
  23   23   12     I    53  --   2.81218319E+02  5.13496492E+01  2.77334969E-01  7.28361536E+00
  24   24   10     I    53  --   2.66223371E+02  5.13299464E+01 -5.11426054E-02  6.93604246E+00
------------------------------------------------------------------------------------------------
  Sum                            5.83521859E+03  1.14825721E+03 -1.46144555E-11  2.38000004E+02
```

The error bar is the root of the sum of the squares of the two changes in each element's mean. It covers the settings and the choice between these two functionals, and not the choice of how to divide space.

| Element | First run (e) | Lighter settings (e) | HSE06 (e) | ± |
| --- | --- | --- | --- | --- |
| Sr | +1.541 | +1.548 | +1.547 | 0.007 |
| Mn | +1.209 | +1.226 | +1.212 | 0.021 |
| Ag | +0.352 | +0.359 | +0.353 | 0.009 |
| I | -0.432 | -0.436 | -0.433 | 0.006 |

Hirshfeld's rule divides space otherwise. It shares the density at each point among the atoms in proportion to their free, neutral densities, and usually gives smaller charges. Here it was applied to the smooth valence density of the first run.

```
* Integrated atomic properties
# Integrable properties 1 to 4
# Id   cp   ncp   Name  Z   mult     Volume            Pop             Lap          electrons
  1    1    1      Mn   25  --   1.67941607E+02  2.57464599E+01  1.15757569E+00  1.47815664E+01
  2    2    1      Mn   25  --   1.67941607E+02  2.57464599E+01  1.15757569E+00  1.47815664E+01
  3    3    2      Sr   38  --   2.73287665E+02  3.66942078E+01  2.38866919E+00  9.77428059E+00
  4    4    2      Sr   38  --   2.73287665E+02  3.66942078E+01  2.38866919E+00  9.77428059E+00
  5    5    3      Ag   47  --   1.89775297E+02  4.86485176E+01 -2.61085887E-01  1.88441040E+01
  6    6    3      Ag   47  --   1.89775297E+02  4.86485176E+01 -2.61085888E-01  1.88441040E+01
  7    7    4      Ag   47  --   1.76279657E+02  5.59772184E+01 -2.83027032E-01  1.88572299E+01
  8    8    4      Ag   47  --   1.76279657E+02  5.59772184E+01 -2.83027031E-01  1.88572299E+01
  9    9    5      I    53  --   2.63245884E+02  5.15545669E+01 -5.69876171E-01  7.17895142E+00
  10   10   6      I    53  --   2.47060515E+02  9.39792734E+01 -7.04845657E-01  7.12790917E+00
  11   11   7      I    53  --   2.86160505E+02  5.19071458E+01  2.12490093E-02  7.01703791E+00
  12   12   6      I    53  --   2.47060515E+02  9.39792734E+01 -7.04845672E-01  7.12790917E+00
  13   13   8      I    53  --   2.69989226E+02  5.21503160E+01 -7.94509565E-01  7.14664677E+00
  14   14   9      I    53  --   2.50487822E+02  5.13700531E+01 -5.50435683E-01  7.11999983E+00
  15   15   10     I    53  --   2.65303472E+02  5.29360872E+01  8.54070415E-02  6.97061895E+00
  16   16   5      I    53  --   2.63245884E+02  5.15545669E+01 -5.69876171E-01  7.17895142E+00
  17   17   11     I    53  --   2.68216513E+02  5.13571250E+01 -5.83703513E-01  7.10763061E+00
  18   18   11     I    53  --   2.68216513E+02  5.13571250E+01 -5.83703513E-01  7.10763061E+00
  19   19   7      I    53  --   2.86160505E+02  5.19071458E+01  2.12490093E-02  7.01703791E+00
  20   20   12     I    53  --   2.59861134E+02  5.15350040E+01  9.45825731E-02  7.07402533E+00
  21   21   9      I    53  --   2.50487822E+02  5.13700531E+01 -5.50435683E-01  7.11999983E+00
  22   22   8      I    53  --   2.69989226E+02  5.21503160E+01 -7.94509565E-01  7.14664677E+00
  23   23   12     I    53  --   2.59861134E+02  5.15350040E+01  9.45825730E-02  7.07402533E+00
  24   24   10     I    53  --   2.65303472E+02  5.29360872E+01  8.54070416E-02  6.97061895E+00
------------------------------------------------------------------------------------------------
  Sum                            5.83521859E+03  1.24771195E+03 -1.10171840E-08  2.38000002E+02
```

critic2 took 12.5 s, reading the grids included, with 16 threads (AMD EPYC).

| Element | Valence | Mean N | Hirshfeld charge (e) | Bader charge (e) |
| --- | --- | --- | --- | --- |
| Sr | 10 | 9.774 | +0.226 | +1.541 |
| Mn | 15 | 14.782 | +0.218 | +1.209 |
| Ag | 19 | 18.851 | +0.149 | +0.352 |
| I | 7 | 7.093 | -0.093 | -0.432 |

The nominal charges are oxidation states that were assumed with the composition, and not calculated, so they need not be this structure's. Against them the mean Bader charges are Sr +1.54 for +2 (77%), Mn +1.21 for +4 (30%), Ag +0.35 for +1 (35%) and I -0.43 for -1 (43%).

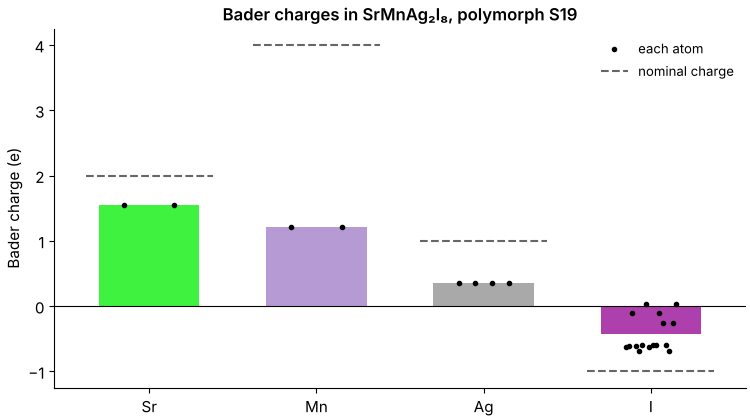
The Bader charge of each atom (dots) and each element's mean (bars), with the assumed nominal charges (dashed).

Neighbours are pairs with no third atom in the sphere that they span, and within 1.2 times either atom's nearest distance, with each distance scaled by the two covalent radii. A contact with under a fifth of the density of the densest one between the same elements is left out, as is one whose line dips twice. Along each pair's straight line the density of all electrons was interpolated, and its least value found. That lies close to the bond critical point of an unbent bond. It is low where closed shells touch, and higher where electrons are shared. Its place divides the distance into two radii.

| Pair | Distance (Å) | In the cell | Least density (e/Å³) | First radius (Å) | Second radius (Å) |
| --- | --- | --- | --- | --- | --- |
| I3–I6 | 2.876 | 2 | 0.385 | 1.47 | 1.41 |
| I6–I8 | 3.134 | 2 | 0.236 | 1.50 | 1.63 |
| Ag1–I2 | 2.748 | 2 | 0.355 | 1.29 | 1.46 |
| Ag2–I1 | 2.791 | 2 | 0.327 | 1.28 | 1.51 |
| Ag1–I8 | 2.810 | 2 | 0.319 | 1.29 | 1.52 |
| Ag2–I5 | 2.827 | 2 | 0.300 | 1.33 | 1.50 |
| Ag2–I3 | 2.864 | 2 | 0.288 | 1.32 | 1.55 |
| Ag1–I8 | 2.889 | 2 | 0.272 | 1.33 | 1.56 |
| Ag2–I6 | 2.910 | 2 | 0.266 | 1.34 | 1.57 |
| Ag1–I8 | 3.025 | 2 | 0.209 | 1.42 | 1.60 |
| Mn–I4 | 2.771 | 2 | 0.300 | 1.16 | 1.61 |
| Mn–I7 | 2.813 | 2 | 0.278 | 1.18 | 1.63 |
| Mn–I7 | 2.926 | 2 | 0.225 | 1.23 | 1.70 |
| Mn–I5 | 2.946 | 2 | 0.216 | 1.24 | 1.71 |
| Mn–I7 | 3.060 | 2 | 0.177 | 1.29 | 1.77 |
| Mn–I5 | 3.066 | 2 | 0.168 | 1.32 | 1.75 |
| Sr–I1 | 3.284 | 2 | 0.135 | 1.48 | 1.81 |
| Sr–I1 | 3.307 | 2 | 0.132 | 1.49 | 1.82 |
| Sr–I4 | 3.380 | 2 | 0.114 | 1.49 | 1.89 |
| Sr–I2 | 3.398 | 2 | 0.108 | 1.50 | 1.90 |
| Sr–I2 | 3.401 | 2 | 0.109 | 1.50 | 1.90 |
| Sr–I4 | 3.409 | 2 | 0.107 | 1.50 | 1.91 |
| Sr–I5 | 3.551 | 2 | 0.080 | 1.56 | 1.99 |
| Sr–I2 | 3.649 | 2 | 0.064 | 1.61 | 2.04 |
| Sr–Sr | 4.489 | 2 | 0.033 | 2.24 | 2.24 |

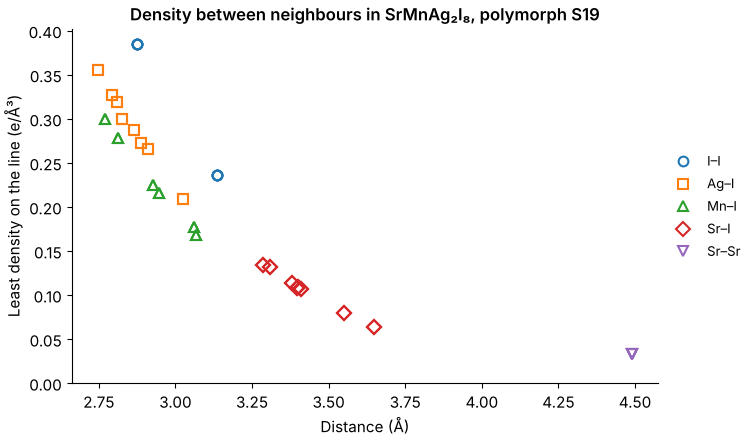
The least electron density on the straight line between each pair of neighbours, against their distance.

This is the density in e/Å³ along the densest contact of each pair of elements, against the share of the way from the first atom to the second.

| Share | I–I, 2.88 Å | Ag–I, 2.75 Å | Mn–I, 2.77 Å | Sr–I, 3.28 Å | Sr–Sr, 4.49 Å |
| --- | --- | --- | --- | --- | --- |
| 0.15 | 20.9 | 16.3 | 13.1 | 5.23 | 2.43 |
| 0.20 | 6.28 | 8.6 | 5.24 | 2.59 | 0.918 |
| 0.25 | 2.1 | 3.68 | 1.95 | 1.32 | 0.295 |
| 0.30 | 1.04 | 1.57 | 0.795 | 0.614 | 0.0996 |
| 0.35 | 0.684 | 0.749 | 0.415 | 0.285 | 0.0471 |
| 0.40 | 0.51 | 0.446 | 0.308 | 0.161 | 0.035 |
| 0.45 | 0.419 | 0.359 | 0.307 | 0.135 | 0.0327 |
| 0.50 | 0.385 | 0.371 | 0.358 | 0.16 | 0.0326 |
| 0.55 | 0.402 | 0.449 | 0.454 | 0.223 | 0.0327 |
| 0.60 | 0.478 | 0.593 | 0.605 | 0.332 | 0.035 |
| 0.65 | 0.641 | 0.826 | 0.836 | 0.501 | 0.0472 |
| 0.70 | 0.998 | 1.28 | 1.27 | 0.77 | 0.0996 |
| 0.75 | 2.08 | 2.65 | 2.56 | 1.31 | 0.295 |
| 0.80 | 6.29 | 7.83 | 7.53 | 3.28 | 0.917 |
| 0.85 | 20.9 | 24 | 23.4 | 12.8 | 2.43 |

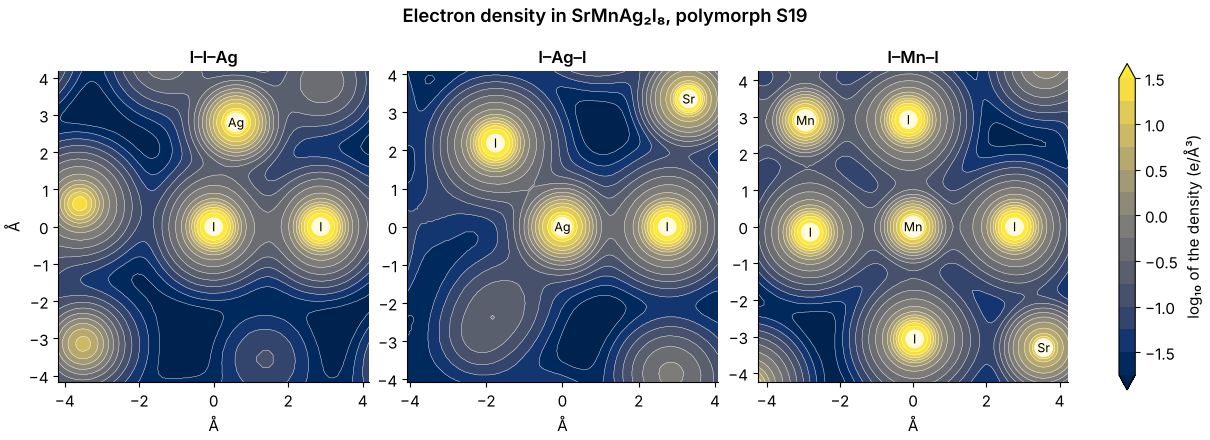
The density of all electrons in planes through I–I–Ag, I–Ag–I and I–Mn–I, with contours a quarter of a decade apart. Atoms within 0.35 Å of a plane are labelled.

The electron localisation function, ELF, is near 1 where electrons pair, 0.5 in a uniform gas, and near 0 between closed shells. It was found from the smooth valence orbitals, as the mean of the two spins', on a grid of 28×70×108 points, so it is only qualitative near a nucleus, and means nothing inside the cores. These are its values along the same lines.

| Share | I–I | Ag–I | Mn–I | Sr–I | Sr–Sr |
| --- | --- | --- | --- | --- | --- |
| 0.25 | 0.73 | 0.55 | 0.50 | 0.86 | 0.52 |
| 0.30 | 0.76 | 0.39 | 0.23 | 0.72 | 0.10 |
| 0.35 | 0.76 | 0.23 | 0.13 | 0.34 | 0.02 |
| 0.40 | 0.72 | 0.15 | 0.22 | 0.10 | 0.02 |
| 0.45 | 0.66 | 0.20 | 0.46 | 0.11 | 0.03 |
| 0.50 | 0.61 | 0.41 | 0.67 | 0.37 | 0.04 |
| 0.55 | 0.61 | 0.67 | 0.81 | 0.72 | 0.03 |
| 0.60 | 0.64 | 0.82 | 0.87 | 0.84 | 0.02 |
| 0.65 | 0.68 | 0.85 | 0.88 | 0.88 | 0.02 |
| 0.70 | 0.69 | 0.85 | 0.86 | 0.89 | 0.09 |
| 0.75 | 0.68 | 0.82 | 0.82 | 0.87 | 0.52 |

| Pair | Mean ELF where the density is least |
| --- | --- |
| I–I | 0.49 |
| Ag–I | 0.21 |
| Mn–I | 0.30 |
| Sr–I | 0.08 |
| Sr–Sr | 0.04 |

Its maxima above 0.6 that lie over 0.45 Å from every nucleus mark bonding pairs, lone pairs, or the closed outer shell of an anion or a cation. One this close to a heavy atom can lie inside its core. In a void with almost no density the function is unreliable. Those over 0.5 Å beyond the nearest atom's covalent radius aren't listed. This is the highest beside each site.

| Nearest site | ELF | Fractional position | Distance (Å) | Next nearest | Its distance (Å) |
| --- | --- | --- | --- | --- | --- |
| I6 | 0.94 | 0.321 0.114 0.296 | 0.98 | I3 | 3.17 |
| I3 | 0.93 | 0.786 0.100 0.426 | 1.03 | I6 | 3.14 |
| I7 | 0.91 | 0.821 0.729 0.556 | 0.96 | Mn | 3.34 |
| I2 | 0.91 | 0.321 0.614 0.028 | 1.00 | Sr | 2.67 |
| I1 | 0.91 | 0.786 0.771 0.120 | 0.97 | Ag1 | 3.23 |
| I4 | 0.91 | 0.286 0.714 0.750 | 0.94 | Mn | 3.24 |
| I5 | 0.91 | 0.786 0.386 0.704 | 1.10 | Sr | 2.46 |
| I8 | 0.91 | 0.107 0.886 0.870 | 0.98 | Ag1 | 2.51 |
| Sr | 0.89 | 0.821 0.443 0.806 | 0.71 | I5 | 2.86 |
| Mn | 0.72 | 0.357 0.471 0.611 | 0.49 | I5 | 2.59 |
| Ag2 | 0.62 | 0.036 0.186 0.685 | 0.53 | I5 | 2.30 |
| Ag1 | 0.62 | 0.571 0.871 0.954 | 0.53 | I8 | 2.29 |

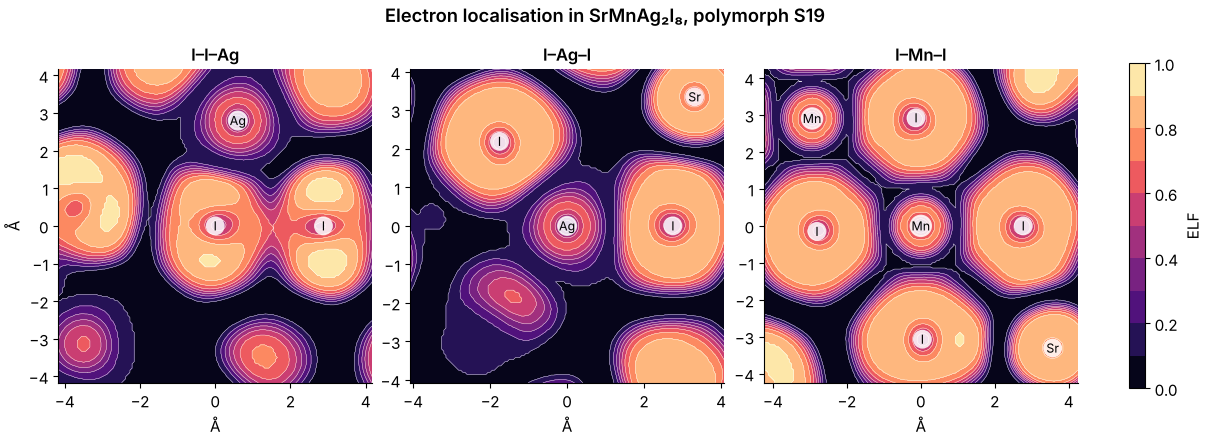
The electron localisation function of the valence electrons in planes through I–I–Ag, I–Ag–I and I–Mn–I. Atoms within 0.35 Å of a plane are labelled, and values inside their cores mean nothing. Any specks or ragged edges where the density is low are numerical noise.

VASP averages an electron's electrostatic energy in the smooth density over a small sphere round each nucleus. Between atoms of one element, a lower energy tends to bind the core electrons more tightly. It isn't a core level, which also feels exchange and correlation, and the true shape of the atom's own shells inside its sphere. So calculated core levels can split by more or less. These are VASP's values in eV, with the atoms in order of atomic number.

```
 average (electrostatic) potential at core
       1 -96.1752       2 -96.1752       3 -62.6521       4 -62.6521       5 -95.4533
       6 -95.4533       7 -95.2855       8 -95.2855       9 -96.7575      10 -97.0220
      11 -97.9128      12 -97.0220      13 -96.9277      14 -97.1969      15 -98.1033
      16 -96.7575      17 -97.1737      18 -97.1737      19 -97.9128      20 -97.6992
      21 -97.1969      22 -96.9277      23 -97.6992      24 -98.1033
```

| Site | Energy at the core (eV) | Below the element's mean (eV) | Madelung potential of the Bader charges (V) | Of the nominal charges (V) |
| --- | --- | --- | --- | --- |
| Sr | -62.652 | 0.00 | -8.45 | -11.57 |
| Mn | -96.175 | 0.00 | -7.63 | -10.69 |
| Ag1 | -95.453 | +0.08 | -3.82 | -15.21 |
| Ag2 | -95.285 | -0.08 | -3.40 | -11.89 |
| I1 | -96.757 | -0.59 | +5.00 | +4.70 |
| I2 | -97.022 | -0.33 | +5.30 | +4.57 |
| I3 | -97.913 | +0.56 | -0.53 | +0.25 |
| I4 | -96.928 | -0.42 | +6.30 | +13.75 |
| I5 | -97.197 | -0.15 | +6.06 | +19.77 |
| I6 | -98.103 | +0.75 | -1.57 | -2.16 |
| I7 | -97.174 | -0.18 | +5.84 | +24.44 |
| I8 | -97.699 | +0.35 | +0.79 | -1.18 |

The Madelung potentials are Ewald sums over point charges at the other nuclei. A higher one binds electrons more tightly, but it leaves out the atom's own charge and the shapes of its neighbours, so it need not follow small shifts. Their energy, E = ½ Σ qV, is -1.78 eV per atom with the Bader charges and -6.55 with the nominal ones.

## Thermal expansion and heat capacity of polymorph S19

The phonons here are calculated in the learned interatomic potential that was used for the structure search.

A harmonic crystal doesn't expand. A real one does because its frequencies change with strain, so that straining it can lower the phonons' free energy at the cost of some elastic energy. Two routes are taken. The first expands to first order about the static structure, which gives every direction. The second finds the least of the free energy over several volumes, which also gives the bulk modulus against temperature, but it keeps the static shape of the cell at each volume. Neither includes the change of frequency that the phonons' own amplitudes bring.

### Polymorph S19

The structure (P2_1, 24 atoms) was taken from DFT and relaxed again in the learned potential, since phonons need a structure at rest in the forces that are used. Its volume went from 36.029 to 35.531 Å³ per atom, a change of −1.4%, and the furthest that an atom moved within the cell was 0.156 Å. The conventional cell is then a = 11.345, b = 4.409 and c = 17.397 Å, with α = 90.0°, β = 101.5° and γ = 90.0°.

The force constants come from moving each of the 24 atoms of the primitive cell by ±0.02 Å along three axes, in a supercell of 192 atoms whose shortest repeat is 19.5 Å. On a mesh of 18×8×4 wave vectors, which avoids Γ, the frequencies reach 5.76 THz and average 2.43 THz. As interpolated, the lowest is imaginary, at 0.34i THz, and the 0.35% of the modes that are imaginary or under 0.1 THz are left out of every sum.

The softest interpolated modes were calculated again in supercells that hold their wave vectors, which are given in the conventional cell's reciprocal axes.

| q | Atoms in the supercell | Lowest mode as interpolated (THz) | Calculated directly (THz) |
| --- | --- | --- | --- |
| (−3/10, 1/5, 1/10) | 240 | 0.35i | 0.38 |
| (0, 0, −1/2) | 48 | 0.29i | 0.21 |
| (1/3, −1/6, −1/6) | 144 | 0.34i | 0.37 |

The mesh's modes are spread as follows, per atom of the crystal. Each mode is divided among the elements by their shares of its kinetic energy.

| Frequency (THz) | All | Mn | Sr | Ag | I |
| --- | --- | --- | --- | --- | --- |
| 0.00 to 0.19 | 0.0067 | 0.0001 | 0.0001 | 0.0018 | 0.0047 |
| 0.19 to 0.38 | 0.0391 | 0.0004 | 0.0008 | 0.0179 | 0.0200 |
| 0.38 to 0.58 | 0.0906 | 0.0012 | 0.0021 | 0.0430 | 0.0442 |
| 0.58 to 0.77 | 0.1412 | 0.0024 | 0.0035 | 0.0623 | 0.0729 |
| 0.77 to 0.96 | 0.1034 | 0.0035 | 0.0049 | 0.0278 | 0.0672 |
| 0.96 to 1.15 | 0.1322 | 0.0041 | 0.0063 | 0.0347 | 0.0871 |
| 1.15 to 1.34 | 0.1385 | 0.0065 | 0.0123 | 0.0235 | 0.0962 |
| 1.34 to 1.54 | 0.1959 | 0.0082 | 0.0173 | 0.0316 | 0.1387 |
| 1.54 to 1.73 | 0.1196 | 0.0049 | 0.0094 | 0.0190 | 0.0864 |
| 1.73 to 1.92 | 0.1988 | 0.0099 | 0.0052 | 0.0319 | 0.1518 |
| 1.92 to 2.11 | 0.1827 | 0.0092 | 0.0040 | 0.0177 | 0.1518 |
| 2.11 to 2.30 | 0.1804 | 0.0076 | 0.0035 | 0.0153 | 0.1541 |
| 2.30 to 2.50 | 0.1596 | 0.0051 | 0.0032 | 0.0168 | 0.1344 |
| 2.50 to 2.69 | 0.1354 | 0.0031 | 0.0050 | 0.0102 | 0.1171 |
| 2.69 to 2.88 | 0.0901 | 0.0048 | 0.0133 | 0.0051 | 0.0670 |
| 2.88 to 3.07 | 0.1510 | 0.0069 | 0.0154 | 0.0152 | 0.1135 |
| 3.07 to 3.26 | 0.1447 | 0.0169 | 0.0135 | 0.0136 | 0.1007 |
| 3.26 to 3.46 | 0.1004 | 0.0102 | 0.0208 | 0.0056 | 0.0638 |
| 3.46 to 3.65 | 0.1227 | 0.0112 | 0.0264 | 0.0162 | 0.0689 |
| 3.65 to 3.84 | 0.0734 | 0.0109 | 0.0206 | 0.0070 | 0.0349 |
| 3.84 to 4.03 | 0.0893 | 0.0159 | 0.0189 | 0.0171 | 0.0373 |
| 4.03 to 4.22 | 0.0962 | 0.0243 | 0.0182 | 0.0133 | 0.0403 |
| 4.22 to 4.42 | 0.0560 | 0.0122 | 0.0210 | 0.0061 | 0.0167 |
| 4.42 to 4.61 | 0.0939 | 0.0030 | 0.0021 | 0.0273 | 0.0615 |
| 4.61 to 4.80 | 0.0561 | 0.0009 | 0.0008 | 0.0168 | 0.0376 |
| 4.80 to 4.99 | 0.0106 | 0.0004 | 0.0001 | 0.0009 | 0.0092 |
| 5.38 to 5.57 | 0.0323 | 0.0257 | 0.0005 | 0.0000 | 0.0060 |
| 5.57 to 5.76 | 0.0511 | 0.0403 | 0.0008 | 0.0001 | 0.0099 |

#### Heat capacity and entropy

With x = hν/kT, a mode adds k·x²eˣ/(eˣ − 1)² to the heat capacity, k[x/(eˣ − 1) − ln(1 − e⁻ˣ)] to the entropy, and hν/2 + kT ln(1 − e⁻ˣ) to the free energy. These are averaged over the mesh, and given per atom. The mean square frequency is 7.56 THz², which corresponds to a Debye temperature of (h/k)·√(5⟨ν²⟩/3) = 170 K.

| T (K) | Free energy (meV) | Energy (meV) | Entropy (k) | Cv (k) | Cv (J/(g K)) |
| --- | --- | --- | --- | --- | --- |
| 0 | 15.09 | 15.09 | 0.0000 | 0.0000 | 0.0000 |
| 30 | 14.31 | 16.42 | 0.8157 | 1.2247 | 0.0890 |
| 40 | 13.43 | 17.66 | 1.2253 | 1.6253 | 0.1181 |
| 50 | 12.20 | 19.19 | 1.6223 | 1.9297 | 0.1402 |
| 75 | 7.73 | 23.91 | 2.5032 | 2.3896 | 0.1736 |
| 100 | 1.53 | 29.33 | 3.2251 | 2.6157 | 0.1900 |
| 125 | −6.08 | 35.10 | 3.8232 | 2.7376 | 0.1989 |
| 150 | −14.87 | 41.09 | 4.3292 | 2.8093 | 0.2041 |
| 200 | −35.37 | 53.37 | 5.1492 | 2.8851 | 0.2096 |
| 250 | −59.00 | 65.89 | 5.7974 | 2.9217 | 0.2122 |
| 300 | −85.17 | 78.53 | 6.3320 | 2.9421 | 0.2137 |
| 350 | −113.45 | 91.23 | 6.7866 | 2.9545 | 0.2146 |
| 400 | −143.56 | 103.98 | 7.1816 | 2.9627 | 0.2152 |
| 450 | −175.27 | 116.76 | 7.5309 | 2.9683 | 0.2156 |
| 500 | −208.41 | 129.56 | 7.8439 | 2.9723 | 0.2159 |
| 600 | −278.41 | 155.20 | 8.3863 | 2.9775 | 0.2163 |
| 700 | −352.71 | 180.87 | 8.8456 | 2.9807 | 0.2165 |
| 800 | −430.68 | 206.57 | 9.2437 | 2.9828 | 0.2167 |
| 900 | −511.88 | 232.28 | 9.5951 | 2.9842 | 0.2168 |
| 1000 | −595.95 | 258.00 | 9.9096 | 2.9852 | 0.2168 |

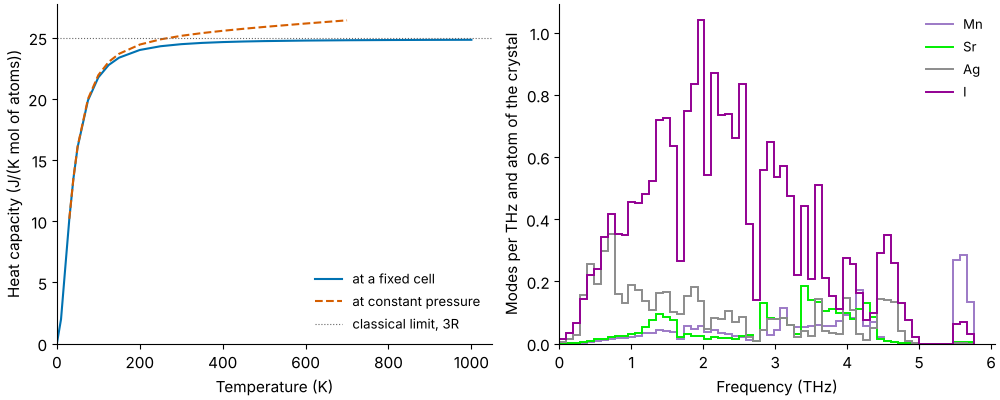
The lattice's heat capacity in S19 (left), and the density of the phonons from which it comes, divided among the elements by their shares of each mode's kinetic energy (right). The curve at constant pressure ends before the strain from warming passes 1.7% in the mean or 3% in one direction.

#### Stiffness

The cell was strained by ±0.6% in each of the six Voigt directions, with shears as engineering strains, and its atoms were relaxed each time. x, y and z are the Cartesian axes in which the conventional cell's unit vectors are a = (1.000, 0.000, 0.000), b = (0.000, 1.000, 0.000), c = (−0.199, 0.000, 0.980). Stresses are in GPa, and positive in tension.

| Strain | xx | yy | zz | yz | xz | xy | Energy (meV/atom) | Largest shift (Å) |
| --- | --- | --- | --- | --- | --- | --- | --- | --- |
| +xx | 0.158 | 0.070 | 0.058 | 0.000 | 0.006 | 0.000 | 0.107 | 0.016 |
| −xx | −0.167 | −0.076 | −0.064 | 0.000 | −0.007 | 0.000 | 0.110 | 0.017 |
| +yy | 0.071 | 0.170 | 0.070 | 0.000 | −0.008 | 0.000 | 0.114 | 0.018 |
| −yy | −0.074 | −0.178 | −0.071 | 0.000 | 0.008 | 0.000 | 0.118 | 0.020 |
| +zz | 0.059 | 0.069 | 0.179 | 0.000 | −0.001 | 0.000 | 0.121 | 0.062 |
| −zz | −0.063 | −0.072 | −0.197 | 0.000 | 0.001 | 0.000 | 0.129 | 0.060 |
| +yz | 0.000 | 0.000 | −0.001 | 0.068 | 0.000 | −0.013 | 0.045 | 0.017 |
| −yz | 0.000 | 0.000 | −0.001 | −0.068 | 0.000 | 0.013 | 0.045 | 0.017 |
| +xz | 0.007 | −0.007 | −0.002 | 0.000 | 0.022 | 0.000 | 0.015 | 0.040 |
| −xz | −0.006 | 0.008 | 0.001 | 0.000 | −0.023 | 0.000 | 0.015 | 0.039 |
| +xy | −0.001 | 0.000 | 0.000 | −0.013 | 0.000 | 0.029 | 0.021 | 0.024 |
| −xy | −0.001 | 0.000 | 0.000 | 0.013 | 0.000 | −0.029 | 0.021 | 0.024 |

Each column of the stiffness is the difference between two such stresses over 0.012. So C₁₁ = (0.158 − (−0.167))/0.012 = 27.1 GPa. Making the matrix symmetric and giving it the relaxed structure's symmetry changes no entry by more than 0.1 GPa.

| C (GPa) | xx | yy | zz | yz | xz | xy |
| --- | --- | --- | --- | --- | --- | --- |
| xx | 27.1 | 12.1 | 10.2 | 0.0 | 1.1 | 0.0 |
| yy | 12.1 | 29.0 | 11.7 | 0.0 | −1.3 | 0.0 |
| zz | 10.2 | 11.7 | 31.3 | 0.0 | −0.2 | 0.0 |
| yz | 0.0 | 0.0 | 0.0 | 11.3 | 0.0 | −2.1 |
| xz | 1.1 | −1.3 | −0.2 | 0.0 | 3.7 | 0.0 |
| xy | 0.0 | 0.0 | 0.0 | −2.1 | 0.0 | 4.9 |

Its least eigenvalue is 3.5 GPa, so it resists every strain. Its inverse is the compliance S, and one over the sum of S's upper left nine entries is the static bulk modulus under even pressure, 17.2 GPa.

#### Grüneisen parameters

The force constants were calculated again in each of the twelve strained cells. A mode with eigenvector e and angular frequency ω then has γᵢ = −⟨e|∂D/∂εᵢ|e⟩/(2ω²) = −∂ln ω/∂εᵢ, where D is the dynamical matrix, and its volume parameter is the mean of γ along x, y and z. The optical modes at Γ are these. Each tensor is given the relaxed structure's symmetry, since a supercell can have less. Modes within 0.005 THz share their mean. No separate long-range electric term is added to the phonons, so the splitting of longitudinal from transverse optical modes is missing at Γ and rough near it.

| Mode | THz | Mostly | γ xx | γ yy | γ zz | γ volume |
| --- | --- | --- | --- | --- | --- | --- |
| 4 | 0.36 | Ag 61% | −8.65 | −5.61 | 3.09 | −3.73 |
| 5 | 0.42 | I 58% | −5.22 | −1.86 | −0.98 | −2.69 |
| 6 | 0.46 | I 60% | 0.60 | 0.02 | 1.37 | 0.66 |
| 7 | 0.54 | I 66% | 3.48 | 1.09 | 4.23 | 2.93 |
| 8 | 0.60 | I 65% | 3.99 | 1.27 | 3.59 | 2.95 |
| 9 | 0.67 | I 50% | −0.27 | 0.28 | 2.59 | 0.87 |
| 10 | 0.68 | I 56% | 1.42 | 0.91 | 2.65 | 1.66 |
| 11 | 0.72 | Ag 53% | 2.15 | 1.92 | 2.53 | 2.20 |
| 12 | 0.90 | I 75% | 0.40 | 1.05 | 0.45 | 0.63 |
| 13 | 0.98 | I 70% | 0.77 | 1.32 | 1.99 | 1.36 |
| 14 | 1.00 | I 68% | 0.08 | 0.11 | 2.17 | 0.79 |
| 15 | 1.15 | I 75% | 1.68 | 0.95 | 2.16 | 1.60 |
| 16 | 1.19 | I 70% | 0.86 | 1.10 | 3.57 | 1.84 |
| 17 | 1.27 | I 74% | 1.55 | 1.30 | 3.55 | 2.13 |
| 18 | 1.30 | I 67% | 2.63 | 1.72 | 3.82 | 2.72 |
| 19 | 1.37 | I 86% | 2.27 | 1.38 | 1.36 | 1.67 |
| 20 | 1.40 | I 57% | 2.82 | 0.89 | 1.69 | 1.80 |
| 21 | 1.43 | I 59% | 2.57 | 0.66 | 2.65 | 1.96 |
| 22 | 1.51 | I 73% | 0.54 | 0.83 | 1.49 | 0.95 |
| 23 | 1.55 | I 70% | 1.06 | 1.09 | 5.40 | 2.52 |
| 24 | 1.61 | I 71% | 1.43 | 1.07 | 2.29 | 1.60 |
| 25 | 1.71 | Ag 51% | 0.49 | 0.25 | −1.50 | −0.25 |
| 26 | 1.75 | I 84% | 0.65 | 0.99 | 0.18 | 0.61 |
| 27 | 1.81 | I 87% | 2.00 | 1.51 | 1.47 | 1.66 |
| 28 | 1.87 | I 86% | 1.20 | 1.15 | 1.00 | 1.12 |
| 29 | 1.87 | I 95% | 1.20 | 1.15 | 1.00 | 1.12 |
| 30 | 1.90 | I 77% | 1.03 | 0.68 | −0.19 | 0.51 |
| 31 | 1.92 | I 84% | 0.56 | 1.03 | 0.78 | 0.79 |
| 32 | 1.96 | I 93% | 0.70 | 1.31 | 0.94 | 0.98 |
| 33 | 1.99 | I 83% | 1.06 | 1.40 | 1.74 | 1.40 |
| 34 | 1.99 | I 84% | 1.06 | 1.40 | 1.74 | 1.40 |
| 35 | 2.11 | I 91% | 1.22 | 0.76 | 2.41 | 1.46 |
| 36 | 2.16 | I 82% | 1.99 | 1.47 | 5.29 | 2.92 |
| 37 | 2.22 | I 79% | 1.56 | 0.89 | 2.89 | 1.78 |
| 38 | 2.26 | I 72% | 1.34 | 1.25 | 2.29 | 1.63 |
| 39 | 2.34 | I 79% | 1.01 | 1.64 | 1.28 | 1.31 |
| 40 | 2.37 | I 82% | 2.52 | 1.04 | 1.40 | 1.65 |
| 41 | 2.45 | I 86% | 1.93 | 0.92 | 2.67 | 1.84 |
| 42 | 2.50 | I 86% | 1.96 | 0.90 | 1.77 | 1.54 |
| 43 | 2.51 | I 94% | 2.02 | 1.05 | 0.90 | 1.32 |
| 44 | 2.61 | I 89% | 0.13 | 0.65 | 0.23 | 0.34 |
| 45 | 2.75 | I 89% | 0.58 | 0.76 | 1.17 | 0.84 |
| 46 | 2.84 | I 90% | 0.99 | 0.84 | 1.62 | 1.15 |
| 47 | 2.89 | I 76% | 1.48 | 0.64 | 0.68 | 0.93 |
| 48 | 2.95 | I 72% | 1.48 | 0.22 | 0.62 | 0.77 |
| 49 | 3.02 | I 71% | 1.18 | 1.02 | 0.98 | 1.06 |
| 50 | 3.07 | I 75% | 1.19 | 0.73 | 1.28 | 1.07 |
| 51 | 3.09 | I 76% | 0.86 | 0.62 | 2.49 | 1.33 |
| 52 | 3.11 | Mn 61% | 1.54 | 3.87 | −0.18 | 1.74 |
| 53 | 3.25 | I 46% | 1.34 | 2.97 | 0.23 | 1.51 |
| 54 | 3.31 | I 54% | 0.76 | 1.22 | 0.55 | 0.84 |
| 55 | 3.32 | I 58% | 1.17 | 1.70 | 1.11 | 1.33 |
| 56 | 3.47 | Sr 64% | 0.90 | 1.27 | 0.16 | 0.78 |
| 57 | 3.49 | Sr 66% | 0.98 | 1.19 | 0.17 | 0.78 |
| 58 | 3.58 | I 83% | 0.99 | 0.86 | 1.06 | 0.97 |
| 59 | 3.71 | I 76% | 1.38 | 0.72 | 0.91 | 1.01 |
| 60 | 3.81 | I 62% | 1.35 | 1.01 | 0.80 | 1.05 |
| 61 | 3.85 | Sr 54% | 0.44 | 1.65 | 0.78 | 0.96 |
| 62 | 3.99 | I 51% | 0.70 | 1.11 | 0.88 | 0.90 |
| 63 | 4.01 | I 41% | 0.46 | 1.02 | 0.60 | 0.69 |
| 64 | 4.03 | I 54% | 0.89 | 1.23 | 0.75 | 0.96 |
| 65 | 4.20 | Mn 47% | 0.56 | 2.04 | 0.31 | 0.97 |
| 66 | 4.36 | Ag 53% | 1.25 | 1.05 | 0.18 | 0.83 |
| 67 | 4.44 | Mn 67% | 0.41 | 2.04 | −0.18 | 0.76 |
| 68 | 4.56 | I 84% | 0.53 | 0.23 | 0.06 | 0.27 |
| 69 | 4.69 | Ag 50% | 1.15 | 1.10 | 0.49 | 0.91 |
| 70 | 4.91 | I 90% | 0.21 | 0.12 | 0.39 | 0.24 |
| 71 | 5.68 | Mn 78% | 0.19 | −0.82 | 2.28 | 0.55 |
| 72 | 5.73 | Mn 79% | 0.02 | −0.92 | 2.57 | 0.56 |

Over the whole mesh, with the branches numbered by frequency at each wave vector:

| Branch | Range (THz) | Mean γ | Its standard deviation | Heat capacity at 300 K (k) | Mostly |
| --- | --- | --- | --- | --- | --- |
| 1 | 0.34i to 0.43 | 1.03 | 5.45 | 0.750 | I 53% |
| 2 | 0.12 to 0.54 | −0.83 | 2.02 | 1.000 | Ag 54% |
| 3 | 0.23 to 0.65 | 0.24 | 1.04 | 0.999 | I 52% |
| 4 | 0.34 to 0.70 | 0.44 | 0.74 | 0.999 | I 49% |
| 5 | 0.40 to 0.79 | 0.68 | 0.72 | 0.999 | I 52% |
| 6 | 0.48 to 0.93 | 0.86 | 0.59 | 0.999 | I 58% |
| 7 | 0.52 to 1.02 | 1.17 | 0.69 | 0.999 | I 61% |
| 8 | 0.54 to 1.04 | 1.31 | 0.68 | 0.998 | I 60% |
| 9 | 0.67 to 1.12 | 1.47 | 0.59 | 0.998 | I 60% |
| 10 | 0.69 to 1.14 | 1.53 | 0.63 | 0.998 | I 62% |
| 11 | 0.72 to 1.23 | 1.66 | 0.59 | 0.998 | I 66% |
| 12 | 0.79 to 1.27 | 1.51 | 0.38 | 0.998 | I 70% |
| 13 | 0.91 to 1.35 | 1.35 | 0.30 | 0.997 | I 70% |
| 14 | 0.97 to 1.37 | 1.34 | 0.22 | 0.997 | I 70% |
| 15 | 1.10 to 1.44 | 1.56 | 0.18 | 0.997 | I 71% |
| 16 | 1.18 to 1.47 | 1.68 | 0.16 | 0.996 | I 69% |
| 17 | 1.22 to 1.49 | 1.61 | 0.20 | 0.996 | I 71% |
| 18 | 1.29 to 1.52 | 1.64 | 0.27 | 0.996 | I 74% |
| 19 | 1.32 to 1.56 | 1.68 | 0.19 | 0.996 | I 72% |
| 20 | 1.38 to 1.58 | 1.73 | 0.16 | 0.995 | I 71% |
| 21 | 1.41 to 1.62 | 1.65 | 0.19 | 0.995 | I 73% |
| 22 | 1.44 to 1.67 | 1.59 | 0.16 | 0.995 | I 76% |
| 23 | 1.51 to 1.79 | 1.21 | 0.38 | 0.994 | I 74% |
| 24 | 1.55 to 1.82 | 1.24 | 0.49 | 0.994 | I 73% |
| 25 | 1.65 to 1.85 | 0.67 | 0.47 | 0.993 | I 67% |
| 26 | 1.68 to 1.91 | 0.81 | 0.28 | 0.993 | I 71% |
| 27 | 1.74 to 1.94 | 0.88 | 0.36 | 0.993 | I 73% |
| 28 | 1.78 to 1.96 | 1.16 | 0.30 | 0.992 | I 79% |
| 29 | 1.82 to 2.00 | 1.33 | 0.31 | 0.992 | I 83% |
| 30 | 1.88 to 2.03 | 1.30 | 0.36 | 0.992 | I 83% |
| 31 | 1.91 to 2.08 | 1.24 | 0.22 | 0.992 | I 85% |
| 32 | 1.95 to 2.15 | 1.28 | 0.15 | 0.991 | I 86% |
| 33 | 1.97 to 2.18 | 1.30 | 0.21 | 0.991 | I 86% |
| 34 | 2.01 to 2.21 | 1.35 | 0.18 | 0.990 | I 87% |
| 35 | 2.10 to 2.28 | 1.42 | 0.27 | 0.990 | I 85% |
| 36 | 2.13 to 2.31 | 1.42 | 0.32 | 0.989 | I 86% |
| 37 | 2.18 to 2.39 | 1.55 | 0.25 | 0.989 | I 85% |
| 38 | 2.24 to 2.41 | 1.79 | 0.28 | 0.989 | I 81% |
| 39 | 2.30 to 2.45 | 1.61 | 0.28 | 0.988 | I 83% |
| 40 | 2.36 to 2.47 | 1.48 | 0.28 | 0.988 | I 85% |
| 41 | 2.41 to 2.53 | 1.51 | 0.19 | 0.987 | I 86% |
| 42 | 2.46 to 2.55 | 1.56 | 0.17 | 0.987 | I 86% |
| 43 | 2.51 to 2.60 | 1.33 | 0.09 | 0.986 | I 88% |
| 44 | 2.60 to 2.71 | 0.98 | 0.31 | 0.985 | I 86% |
| 45 | 2.70 to 2.86 | 1.13 | 0.27 | 0.984 | I 75% |
| 46 | 2.79 to 2.90 | 1.24 | 0.18 | 0.983 | I 72% |
| 47 | 2.85 to 2.95 | 1.14 | 0.14 | 0.982 | I 80% |
| 48 | 2.90 to 3.01 | 1.13 | 0.18 | 0.982 | I 75% |
| 49 | 2.94 to 3.09 | 1.04 | 0.14 | 0.981 | I 74% |
| 50 | 3.00 to 3.12 | 1.15 | 0.12 | 0.980 | I 72% |
| 51 | 3.05 to 3.16 | 1.29 | 0.18 | 0.980 | I 69% |
| 52 | 3.07 to 3.20 | 1.24 | 0.24 | 0.979 | I 63% |
| 53 | 3.19 to 3.29 | 1.01 | 0.19 | 0.978 | I 74% |
| 54 | 3.23 to 3.48 | 1.09 | 0.19 | 0.976 | I 70% |
| 55 | 3.29 to 3.59 | 1.12 | 0.22 | 0.975 | I 61% |
| 56 | 3.36 to 3.61 | 1.00 | 0.16 | 0.975 | I 62% |
| 57 | 3.37 to 3.67 | 0.96 | 0.10 | 0.974 | I 45% |
| 58 | 3.39 to 3.71 | 0.93 | 0.10 | 0.973 | I 52% |
| 59 | 3.58 to 3.76 | 1.04 | 0.06 | 0.972 | I 62% |
| 60 | 3.59 to 3.81 | 1.04 | 0.08 | 0.971 | I 56% |
| 61 | 3.80 to 4.03 | 0.99 | 0.17 | 0.968 | I 40% |
| 62 | 3.85 to 4.04 | 0.90 | 0.12 | 0.967 | I 42% |
| 63 | 3.93 to 4.18 | 0.91 | 0.19 | 0.966 | I 41% |
| 64 | 4.01 to 4.19 | 0.98 | 0.12 | 0.965 | I 44% |
| 65 | 4.08 to 4.31 | 0.89 | 0.04 | 0.963 | Sr 43% |
| 66 | 4.14 to 4.40 | 0.80 | 0.06 | 0.961 | Mn 31% |
| 67 | 4.37 to 4.53 | 0.71 | 0.18 | 0.959 | I 56% |
| 68 | 4.46 to 4.65 | 0.47 | 0.12 | 0.957 | I 74% |
| 69 | 4.55 to 4.73 | 0.60 | 0.14 | 0.955 | I 63% |
| 70 | 4.59 to 4.93 | 0.45 | 0.16 | 0.954 | I 73% |
| 71 | 5.52 to 5.67 | 0.59 | 0.02 | 0.936 | Mn 79% |
| 72 | 5.53 to 5.76 | 0.57 | 0.01 | 0.935 | Mn 79% |

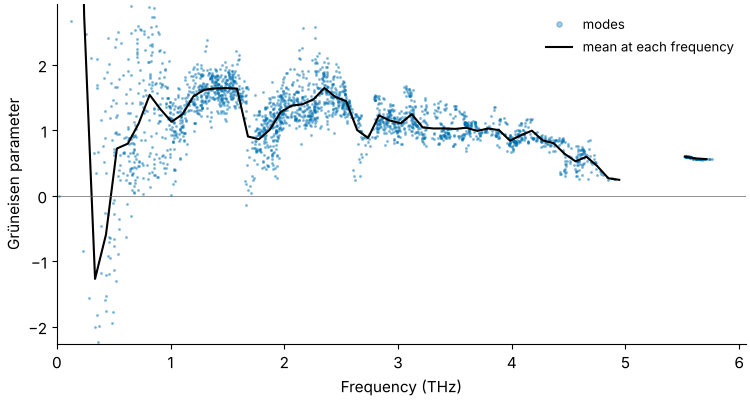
The volume Grüneisen parameters of 2,500 modes of S19 picked at random from the mesh, of which 30 lie outside the plot. A positive one softens as the crystal swells. Modes with a negative one hold 2.6% of the heat capacity at 300 K.

#### Expansion to first order

Warming at a fixed cell builds up a thermal pressure, positive in compression, whose slope with temperature is Σ c·γᵢ/V over the modes, where c is a mode's heat capacity. Letting the cell yield turns that into α = S·Σ c·γ/V. At 300 K, Cv = 2.9421 k per atom and V = 35.531 Å³ per atom, so Cv/V = 1.1432 MPa/K.

| Direction | γ, weighted by heat capacity | Thermal pressure's slope (MPa/K) | α (10⁻⁶/K) |
| --- | --- | --- | --- |
| xx | 0.872 | 0.996 | 12.51 |
| yy | 1.222 | 1.397 | 28.08 |
| zz | 1.333 | 1.524 | 33.94 |
| yz | 0.000 | 0.000 | 0.00 |
| xz | −0.105 | −0.121 | −24.29 |
| xy | 0.000 | 0.000 | 0.00 |

The first three add up to a volume coefficient of 74.5×10⁻⁶/K, and the shears are engineering strains. The tensor's principal values are 7.0, 28.1, 39.4×10⁻⁶/K. Zero-point motion alone swells the static cell by 0.42% in volume. The heat capacity at constant pressure adds T·V·α·C·α, which is 0.0821 k per atom at 300 K.

| T (K) | γ = αBV/Cv | α along a (10⁻⁶/K) | along b | along c | α volume | Volume over the static one (%) | Cp (J/(K mol of atoms)) |
| --- | --- | --- | --- | --- | --- | --- | --- |
| 30 | 1.154 | −0.20 | 11.39 | 23.35 | 31.92 | 0.458 | 10.198 |
| 40 | 1.165 | 2.95 | 15.51 | 27.72 | 42.76 | 0.496 | 13.548 |
| 50 | 1.162 | 5.30 | 18.68 | 30.40 | 50.62 | 0.543 | 16.102 |
| 75 | 1.147 | 8.71 | 23.28 | 33.88 | 61.89 | 0.685 | 19.990 |
| 100 | 1.137 | 10.30 | 25.36 | 35.49 | 67.18 | 0.847 | 21.936 |
| 125 | 1.132 | 11.14 | 26.42 | 36.35 | 69.96 | 1.019 | 23.015 |
| 150 | 1.128 | 11.63 | 27.02 | 36.87 | 71.58 | 1.196 | 23.675 |
| 200 | 1.125 | 12.14 | 27.64 | 37.42 | 73.27 | 1.559 | 24.429 |
| 250 | 1.123 | 12.38 | 27.93 | 37.68 | 74.08 | 1.927 | 24.855 |
| 300 | 1.122 | 12.51 | 28.08 | 37.83 | 74.53 | 2.299 | 25.145 |
| 350 | 1.121 | 12.60 | 28.18 | 37.92 | 74.81 | 2.672 | 25.367 |
| 400 | 1.121 | 12.65 | 28.24 | 37.98 | 74.99 | 3.047 | 25.553 |
| 450 | 1.121 | 12.69 | 28.28 | 38.03 | 75.11 | 3.422 | 25.718 |
| 500 | 1.120 | 12.71 | 28.31 | 38.06 | 75.20 | 3.798 | 25.869 |
| 600 | 1.120 | 12.75 | 28.35 | 38.09 | 75.31 | 4.551 | 26.148 |
| 700 | 1.120 | 12.77 | 28.38 | 38.12 | 75.38 | 5.304 | 26.410 |

Under 30 K the mesh is too coarse for the few modes that count. By 800 K the strain from warming has passed 1.7% in the mean or 3% in one direction, and a theory of first order gives no value.

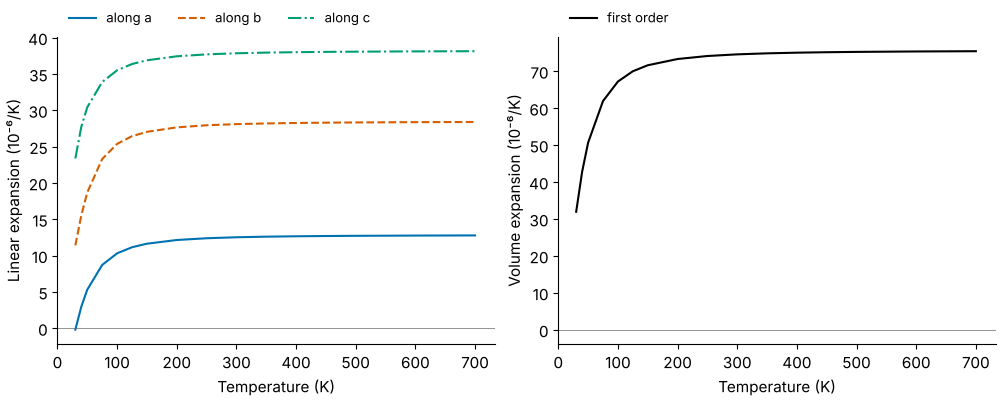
The coefficients of thermal expansion of S19, along the conventional cell's axes to first order (left) and of its volume (right). The first-order curves end before the strain from warming passes 1.7% in the mean or 3% in one direction.

#### The quasi-harmonic approximation over volume

At each of these volumes the cell's shape and the atoms were relaxed in the static potential, and the phonons were calculated again. Energies are in meV per atom, the static one being measured from the static minimum.

| Change (%) | Volume (Å³/atom) | Static energy | Static pressure (GPa) | Lowest mode (THz) | Mean (THz) | Phonons' free energy at 0 K | 300 K | 600 K | 900 K | In the fit |
| --- | --- | --- | --- | --- | --- | --- | --- | --- | --- | --- |
| −3.5 | 34.288 | 2.55 | 0.681 | 0.29i | 2.529 | 15.69 | −82.25 | −272.77 | −503.56 | no |
| −2.0 | 34.821 | 0.80 | 0.371 | 0.31i | 2.487 | 15.43 | −83.54 | −275.31 | −507.34 | no |
| −1.0 | 35.176 | 0.20 | 0.179 | 0.33i | 2.459 | 15.26 | −84.45 | −277.06 | −509.92 | no |
| 0.0 | 35.531 | 0.00 | 0.000 | 0.34i | 2.432 | 15.09 | −85.20 | −278.48 | −512.01 | no |
| 1.0 | 35.887 | 0.19 | −0.165 | 0.36i | 2.407 | 14.94 | −85.91 | −279.83 | −513.97 | no |
| 2.0 | 36.242 | 0.72 | −0.316 | 0.37i | 2.384 | 14.79 | −86.58 | −281.13 | −515.89 | no |
| 3.5 | 36.775 | 2.12 | −0.515 | 0.40i | 2.349 | 14.58 | −87.68 | −283.25 | −519.00 | no |
| 5.0 | 37.308 | 4.11 | −0.679 | 0.42i | 2.316 | 14.37 | −88.93 | −285.65 | −522.56 | no |
| 7.0 | 38.019 | 7.51 | −0.839 | 0.43i | 2.283 | 14.17 | −90.31 | −288.37 | −526.59 | no |
| 9.5 | 38.907 | 12.43 | −0.919 | 0.49i | 2.266 | 14.07 | −91.16 | −289.98 | −528.93 | no |

Modes that are imaginary or under 0.1 THz are left out of the sums, and take their entropy with them. So the fit uses the longest run of volumes round the static one in which a real lowest mode keeps a third of its frequency, the share that is left out changes by under 0.05%, the cell relaxed, and the results lie on smooth curves.

Fewer than five volumes remain, or the least free energy lies outside them even at 0 K, so this route gives no value.

#### Error bars

The first-order calculation was repeated with a supercell of 96 atoms, a mesh of 14×6×4 and strains of ±1.0%. Its lowest mode is 0.35i THz. At 300 K the two runs give the following.

| Run | α along a (10⁻⁶/K) | along b | along c | α volume | γ = αBV/Cv | Static B (GPa) | Cp (J/(K mol of atoms)) | Entropy (J/(K mol of atoms)) |
| --- | --- | --- | --- | --- | --- | --- | --- | --- |
| Main | 12.51 | 28.08 | 37.83 | 74.53 | 1.12 | 17.21 | 25.14 | 52.65 |
| Repeated | 11.42 | 23.46 | 45.89 | 72.72 | 1.09 | 17.20 | 25.17 | 52.67 |

The potential was tested against r²SCAN+rVV10 (with parallel spins, and U = 1.80 eV on Mn, from the calculation of U) in a cell of 24 atoms of S19, at rest and with every atom moved at random by about 0.06 Å along each axis, one way and then the opposite way. The part of the forces that changes sign is harmonic, and the part that keeps its sign is anharmonic.

| Part | DFT's rms force (eV/Å) | The potential's over DFT's, by least squares | Rms miss |
| --- | --- | --- | --- |
| Harmonic | 0.2396 | 0.98 | 4% |
| Anharmonic | 0.0503 | 1.02 | 6% |

Scaling each set of constants to match DFT gives a further row. The expansion goes as the cubic constants over the square of the harmonic ones, γ as their plain ratio, B as the harmonic ones, and the entropy as −1.5R times their logarithm.

| Value | Source | Arithmetic | Change |
| --- | --- | --- | --- |
| Volume expansion, first order (10⁻⁶/K) | supercell, mesh and strain | 72.72 − 74.53 | −1.81 |
| Volume expansion, first order (10⁻⁶/K) | the potential against DFT | 74.53 × (0.98²/1.02 − 1) | −4.35 |
| Grüneisen parameter, αBV/Cv | supercell, mesh and strain | 1.09 − 1.12 | −0.03 |
| Grüneisen parameter, αBV/Cv | the potential against DFT | 1.12 × (0.98/1.02 − 1) | −0.04 |
| Cp (J/(K mol of atoms)) | supercell, mesh and strain | 25.17 − 25.14 | 0.03 |
| Cp (J/(K mol of atoms)) | the expansion's bar | 2 × 4.71/74.53 × 0.68, which is Cp − Cv | 0.09 |
| Vibrational entropy (J/(K mol of atoms)) | supercell, mesh and strain | 52.67 − 52.65 | 0.02 |
| Vibrational entropy (J/(K mol of atoms)) | the potential against DFT | 1.5R × ln 0.98 | −0.25 |
| Static bulk modulus (GPa) | supercell, mesh and strain | 17.20 − 17.21 | −0.01 |
| Static bulk modulus (GPa) | the potential against DFT | 17.21 × (1/0.98 − 1) | 0.35 |

A value's bar is the root of the sum of the squares of its changes, and at least one in the last place that is printed.

### The polymorph's values

| At 300 K | Value | Error bar | The bar covers |
| --- | --- | --- | --- |
| Volume expansion, first order (10⁻⁶/K) | 74.5 | ±4.7 | supercell, mesh and strain; the potential against DFT |
| Grüneisen parameter, αBV/Cv | 1.12 | ±0.05 | supercell, mesh and strain; the potential against DFT |
| Cp (J/(K mol of atoms)) | 25.14 | ±0.09 | supercell, mesh and strain; the expansion's bar |
| Vibrational entropy (J/(K mol of atoms)) | 52.65 | ±0.25 | supercell, mesh and strain; the potential against DFT |
| Static bulk modulus (GPa) | 17.2 | ±0.4 | supercell, mesh and strain; the potential against DFT |
| Cp (J/(g K)) | 0.220 | ±0.001 | supercell, mesh and strain; the expansion's bar |
| Debye temperature of the hot limit, from the mean square frequency (K) | 170 | not calculated | nothing |

The linear expansion of S19 at 300 K, to first order and in 10⁻⁶/K, is:

| Run | Along a | Along b | Along c | Least principal value | Middle | Greatest |
| --- | --- | --- | --- | --- | --- | --- |
| Main | 12.5 | 28.1 | 37.8 | 7.0 | 28.1 | 39.4 |
| Repeated with other settings | 11.4 | 23.5 | 45.9 | −2.1 | 23.5 | 51.4 |

As a test, six supercells were drawn from the harmonic phonons' own distribution of displacements, with zero-point motion. This is the rms force that the harmonic constants miss in them, as a share of the whole, at the first of 100, 300 and 600 K where it passes 40%. A large share need not shift an element's mean frequency much.

| T (K) | All atoms of S19 | Mn | Sr | Ag | I |
| --- | --- | --- | --- | --- | --- |
| 300 | 50% | 42% | 30% | 68% | 46% |

No bar covers anharmonicity beyond the quasi-harmonic level or the functional's error. The test against DFT enters only as overall ratios of the forces in a fixed cell, and strains nothing, so the potential's error can be far over these bars, most of all in the bulk modulus. For S19 the route over volume gave too little to compare with, so the expansion's bar lacks the two theories' difference, which may be its largest part. With the force constants interpolated between the supercell's own wave vectors, S19 has imaginary modes down to 0.35i THz, which are left out of any sum that meets them. At q = (−3/10, 1/5, 1/10) in the conventional cell's reciprocal axes, interpolation gives 0.35i THz, and a supercell that holds that wave vector gives 0.38 THz. So that mode is an artefact of the interpolation. False softness tends to overstate the atoms' thermal motion, and makes other values that hang on the lowest modes less sure. The potential has no spins, so magnetic order, its heat capacity and its coupling to the lattice are left out. In S19 50% of the rms force at 300 K isn't harmonic, so its values at that temperature and above are rough. No separate long-range electric term is added to the phonons, so the splitting of longitudinal from transverse optical modes is missing at Γ and rough near it. Values above room temperature assume that the phase survives.

## Thermal conductivity of the lattice of polymorph S19

The phonons here are calculated in the learned interatomic potential that was used for the structure search.

Phonons carry heat in two ways. Each mode travels as a particle until it is scattered, which gives κ = Σ c·v·v·τ/V from its heat capacity c, group velocity v and lifetime τ. Where branches lie closer together than their widths, heat also passes between them like a wave. That second part, the coherence, comes from the terms of the Green–Kubo formula that join two different branches at one wave vector, each weighted by a Lorentzian of their difference in frequency with the sum of their widths. It is negligible in simple crystals, but its share grows with temperature, and it can dominate in large or soft cells. Both need the modes' widths, and so the cubic part of the energy.

### Polymorph S19

The structure (24 atoms in the primitive cell) is at rest in the potential, and its harmonic constants come from a supercell of 192 atoms.

#### How anharmonic it is

Six supercells were drawn at each temperature from the harmonic phonons' own distribution of displacements, with zero-point motion and without modes under 0.3 THz. The measure is the rms of the force that the harmonic constants miss, over the rms of the whole force. Perturbation theory is taken here to be rough where that passes 0.4.

| T (K) | All atoms | Mn | Sr | Ag | I |
| --- | --- | --- | --- | --- | --- |
| 100 | 0.269 | 0.258 | 0.176 | 0.365 | 0.256 |
| 300 | 0.499 | 0.423 | 0.302 | 0.683 | 0.457 |
| 600 | 0.632 | 0.568 | 0.478 | 0.803 | 0.585 |

#### Third-order force constants

Each atom of the primitive cell was moved by ±0.03 Å along each axis, together with each atom within 6.80 Å of it, in a supercell of 144 atoms. That took 30,096 supercells. From the force F on a third atom, Φ = −[F(+,+) − F(+,−) − F(−,+) + F(−,−)]/(4h²), where h is the step. The constants were kept for the 13,944 ordered sets of three atoms, the first in the primitive cell, that all lie within that range of one another. They should not depend on the order of the three, and averaging over the orders changed them by 2.78%. They should also sum to zero over any one atom, since moving the whole crystal costs nothing. The cut-off breaks that rule slightly, and restoring it changed them by 1.92%.

#### Widths

A mode decays into two others, or merges with one, at a rate given by the golden rule, and its width is that rate over 2π. The sum runs over a mesh of 280 wave vectors, of which 88 are distinct, with tetrahedra for the conservation of energy. Natural isotopes add a width that doesn't depend on temperature. Widths here are full widths in THz, and a lifetime is τ = 1/(2π × width). These are the optical modes at Γ. The rule fails for a mode that is wider than its frequency, and overstates the isotopes' width in a flat branch. No separate long-range electric term is added to the phonons, so the splitting of longitudinal from transverse optical modes is missing at Γ and rough near it.

| Mode | THz | Width at 100 K | 300 K | 600 K | From isotopes | Lifetime at 300 K (ps) |
| --- | --- | --- | --- | --- | --- | --- |
| 4 | 0.36 | 0.0563 | 0.1739 | 0.3488 | 0.0000 | 0.915 |
| 5 | 0.42 | 0.0401 | 0.1242 | 0.2492 | 0.0000 | 1.28 |
| 6 | 0.46 | 0.0401 | 0.1234 | 0.2474 | 0.0000 | 1.29 |
| 7 | 0.54 | 0.0217 | 0.0661 | 0.1325 | 0.0000 | 2.41 |
| 8 | 0.60 | 0.0355 | 0.1103 | 0.2213 | 0.0000 | 1.44 |
| 9 | 0.67 | 0.0412 | 0.1275 | 0.2557 | 0.0001 | 1.25 |
| 10 | 0.68 | 0.0388 | 0.1184 | 0.2372 | 0.0000 | 1.34 |
| 11 | 0.72 | 0.0442 | 0.1356 | 0.2718 | 0.0001 | 1.17 |
| 12 | 0.90 | 0.0308 | 0.0967 | 0.1942 | 0.0000 | 1.65 |
| 13 | 0.98 | 0.0423 | 0.1339 | 0.2692 | 0.0000 | 1.19 |
| 14 | 1.00 | 0.0343 | 0.1052 | 0.2108 | 0.0000 | 1.51 |
| 15 | 1.15 | 0.0363 | 0.1113 | 0.2230 | 0.0000 | 1.43 |
| 16 | 1.19 | 0.0407 | 0.1258 | 0.2523 | 0.0000 | 1.27 |
| 17 | 1.27 | 0.0371 | 0.1152 | 0.2313 | 0.0000 | 1.38 |
| 18 | 1.30 | 0.0993 | 0.3036 | 0.6083 | 0.0000 | 0.524 |
| 19 | 1.37 | 0.0493 | 0.1549 | 0.3113 | 0.0000 | 1.03 |
| 20 | 1.40 | 0.1649 | 0.5012 | 1.0037 | 0.0001 | 0.317 |
| 21 | 1.43 | 0.1015 | 0.3099 | 0.6209 | 0.0001 | 0.513 |
| 22 | 1.51 | 0.0294 | 0.0927 | 0.1864 | 0.0000 | 1.72 |
| 23 | 1.55 | 0.0627 | 0.1936 | 0.3883 | 0.0001 | 0.822 |
| 24 | 1.61 | 0.0487 | 0.1518 | 0.3048 | 0.0000 | 1.05 |
| 25 | 1.71 | 0.1710 | 0.5225 | 1.0468 | 0.0002 | 0.304 |
| 26 | 1.75 | 0.0619 | 0.1925 | 0.3863 | 0.0000 | 0.827 |
| 27 | 1.81 | 0.0464 | 0.1484 | 0.2988 | 0.0000 | 1.07 |
| 28 | 1.87 | 0.0650 | 0.2051 | 0.4124 | 0.0000 | 0.776 |
| 29 | 1.87 | 0.0582 | 0.1814 | 0.3641 | 0.0000 | 0.877 |
| 30 | 1.90 | 0.1368 | 0.4167 | 0.8346 | 0.0001 | 0.382 |
| 31 | 1.92 | 0.0506 | 0.1592 | 0.3199 | 0.0000 | 1.000 |
| 32 | 1.96 | 0.0574 | 0.1855 | 0.3737 | 0.0000 | 0.858 |
| 33 | 1.99 | 0.1463 | 0.4500 | 0.9022 | 0.0000 | 0.354 |
| 34 | 1.99 | 0.1215 | 0.3732 | 0.7482 | 0.0000 | 0.426 |
| 35 | 2.11 | 0.1349 | 0.4122 | 0.8259 | 0.0000 | 0.386 |
| 36 | 2.16 | 0.5140 | 1.5532 | overdamped | 0.0000 | 0.102 |
| 37 | 2.22 | 0.2366 | 0.7166 | 1.4346 | 0.0000 | 0.222 |
| 38 | 2.26 | 0.2683 | 0.8070 | 1.6144 | 0.0000 | 0.197 |
| 39 | 2.34 | 0.1384 | 0.4194 | 0.8398 | 0.0000 | 0.379 |
| 40 | 2.37 | 0.2310 | 0.7011 | 1.4038 | 0.0001 | 0.227 |
| 41 | 2.45 | 0.3272 | 0.9870 | 1.9753 | 0.0000 | 0.161 |
| 42 | 2.50 | 0.3460 | 1.0389 | 2.0782 | 0.0000 | 0.153 |
| 43 | 2.51 | 0.1188 | 0.3591 | 0.7189 | 0.0000 | 0.443 |
| 44 | 2.61 | 0.2105 | 0.6326 | 1.2654 | 0.0000 | 0.252 |
| 45 | 2.75 | 0.0765 | 0.2301 | 0.4603 | 0.0000 | 0.692 |
| 46 | 2.84 | 0.1462 | 0.4434 | 0.8879 | 0.0000 | 0.359 |
| 47 | 2.89 | 0.2864 | 0.8604 | 1.7212 | 0.0001 | 0.185 |
| 48 | 2.95 | 0.2116 | 0.6339 | 1.2677 | 0.0001 | 0.251 |
| 49 | 3.02 | 0.2012 | 0.5977 | 1.1944 | 0.0001 | 0.266 |
| 50 | 3.07 | 0.2524 | 0.7469 | 1.4918 | 0.0001 | 0.213 |
| 51 | 3.09 | 0.0750 | 0.2257 | 0.4516 | 0.0001 | 0.705 |
| 52 | 3.11 | 0.1599 | 0.4879 | 0.9776 | 0.0000 | 0.326 |
| 53 | 3.25 | 0.1483 | 0.4413 | 0.8821 | 0.0000 | 0.361 |
| 54 | 3.31 | 0.1157 | 0.3442 | 0.6879 | 0.0001 | 0.462 |
| 55 | 3.32 | 0.0947 | 0.2818 | 0.5632 | 0.0001 | 0.565 |
| 56 | 3.47 | 0.0657 | 0.1925 | 0.3842 | 0.0001 | 0.826 |
| 57 | 3.49 | 0.0543 | 0.1590 | 0.3174 | 0.0010 | 0.994 |
| 58 | 3.58 | 0.0928 | 0.2719 | 0.5425 | 0.0001 | 0.585 |
| 59 | 3.71 | 0.0802 | 0.2331 | 0.4648 | 0.0002 | 0.682 |
| 60 | 3.81 | 0.1408 | 0.4079 | 0.8131 | 0.0000 | 0.390 |
| 61 | 3.85 | 0.0697 | 0.2026 | 0.4041 | 0.0017 | 0.779 |
| 62 | 3.99 | 0.1258 | 0.3675 | 0.7331 | 0.0009 | 0.432 |
| 63 | 4.01 | 0.1091 | 0.3189 | 0.6363 | 0.0013 | 0.497 |
| 64 | 4.03 | 0.0720 | 0.2111 | 0.4212 | 0.0008 | 0.751 |
| 65 | 4.20 | 0.1528 | 0.4381 | 0.8724 | 0.0001 | 0.363 |
| 66 | 4.36 | 0.1698 | 0.4956 | 0.9886 | 0.0006 | 0.321 |
| 67 | 4.44 | 0.2307 | 0.6543 | 1.3014 | 0.0000 | 0.243 |
| 68 | 4.56 | 0.1442 | 0.4260 | 0.8508 | 0.0001 | 0.373 |
| 69 | 4.69 | 0.1389 | 0.3919 | 0.7790 | 0.0021 | 0.404 |
| 70 | 4.91 | 0.2296 | 0.6614 | 1.3175 | 0.0000 | 0.241 |
| 71 | 5.68 | 0.0943 | 0.2546 | 0.5037 | 0.0000 | 0.625 |
| 72 | 5.73 | 0.0571 | 0.1547 | 0.3060 | 0.0000 | 1.03 |

Over the whole mesh at 300 K, with the branches numbered by frequency and the means weighted by heat capacity:

| Branch | Mean THz | Heat capacity (kJ/(m³ K)) | Mean speed (km/s) | Mean width (THz) | Particle conductivity (mW/(m K)) |
| --- | --- | --- | --- | --- | --- |
| 1 | 0.33 | 12.7 | 1.131 | 0.1557 | 13.0 |
| 2 | 0.40 | 16.1 | 0.395 | 0.1564 | 3.4 |
| 3 | 0.51 | 16.1 | 0.542 | 0.1455 | 3.4 |
| 4 | 0.59 | 16.2 | 0.392 | 0.1681 | 3.0 |
| 5 | 0.64 | 16.2 | 0.418 | 0.1766 | 2.0 |
| 6 | 0.74 | 16.2 | 0.474 | 0.1480 | 2.1 |
| 7 | 0.80 | 16.2 | 0.447 | 0.1380 | 1.7 |
| 8 | 0.85 | 16.2 | 0.437 | 0.1341 | 2.2 |
| 9 | 0.90 | 16.2 | 0.420 | 0.1390 | 1.6 |
| 10 | 0.94 | 16.2 | 0.436 | 0.1331 | 2.2 |
| 11 | 1.00 | 16.2 | 0.513 | 0.1469 | 2.4 |
| 12 | 1.07 | 16.2 | 0.486 | 0.1544 | 2.3 |
| 13 | 1.14 | 16.1 | 0.427 | 0.1517 | 1.6 |
| 14 | 1.19 | 16.1 | 0.409 | 0.1458 | 1.3 |
| 15 | 1.27 | 16.1 | 0.370 | 0.1253 | 1.3 |
| 16 | 1.32 | 16.1 | 0.291 | 0.1423 | 0.7 |
| 17 | 1.36 | 16.1 | 0.268 | 0.1463 | 0.5 |
| 18 | 1.41 | 16.1 | 0.241 | 0.1545 | 0.4 |
| 19 | 1.44 | 16.1 | 0.229 | 0.1809 | 0.3 |
| 20 | 1.48 | 16.1 | 0.211 | 0.2307 | 0.2 |
| 21 | 1.53 | 16.1 | 0.239 | 0.2257 | 0.3 |
| 22 | 1.57 | 16.1 | 0.292 | 0.1982 | 0.5 |
| 23 | 1.67 | 16.1 | 0.289 | 0.1819 | 0.6 |
| 24 | 1.70 | 16.1 | 0.280 | 0.2169 | 0.5 |
| 25 | 1.77 | 16.1 | 0.246 | 0.3225 | 0.3 |
| 26 | 1.82 | 16.1 | 0.236 | 0.4187 | 0.2 |
| 27 | 1.86 | 16.1 | 0.206 | 0.4405 | 0.1 |
| 28 | 1.90 | 16.1 | 0.196 | 0.3883 | 0.1 |
| 29 | 1.93 | 16.1 | 0.199 | 0.3634 | 0.2 |
| 30 | 1.96 | 16.1 | 0.170 | 0.3558 | 0.1 |
| 31 | 2.00 | 16.1 | 0.214 | 0.3014 | 0.2 |
| 32 | 2.06 | 16.0 | 0.231 | 0.2941 | 0.2 |
| 33 | 2.10 | 16.0 | 0.284 | 0.3587 | 0.2 |
| 34 | 2.14 | 16.0 | 0.246 | 0.4063 | 0.2 |
| 35 | 2.20 | 16.0 | 0.247 | 0.5226 | 0.1 |
| 36 | 2.23 | 16.0 | 0.241 | 0.4965 | 0.1 |
| 37 | 2.29 | 16.0 | 0.227 | 0.6239 | 0.1 |
| 38 | 2.33 | 16.0 | 0.216 | 0.7786 | 0.1 |
| 39 | 2.38 | 16.0 | 0.191 | 0.7462 | 0.1 |
| 40 | 2.41 | 16.0 | 0.165 | 0.6089 | 0.1 |
| 41 | 2.49 | 16.0 | 0.161 | 0.6232 | 0.1 |
| 42 | 2.52 | 16.0 | 0.099 | 0.8313 | 0.0 |
| 43 | 2.56 | 16.0 | 0.152 | 0.5774 | 0.0 |
| 44 | 2.65 | 15.9 | 0.189 | 0.3787 | 0.1 |
| 45 | 2.79 | 15.9 | 0.228 | 0.4737 | 0.1 |
| 46 | 2.84 | 15.9 | 0.208 | 0.5053 | 0.1 |
| 47 | 2.90 | 15.9 | 0.208 | 0.7468 | 0.1 |
| 48 | 2.95 | 15.9 | 0.180 | 0.7226 | 0.1 |
| 49 | 3.00 | 15.9 | 0.218 | 0.6452 | 0.1 |
| 50 | 3.06 | 15.9 | 0.174 | 0.5398 | 0.1 |
| 51 | 3.11 | 15.9 | 0.154 | 0.4180 | 0.1 |
| 52 | 3.15 | 15.9 | 0.231 | 0.4617 | 0.2 |
| 53 | 3.23 | 15.8 | 0.185 | 0.4022 | 0.1 |
| 54 | 3.34 | 15.8 | 0.367 | 0.3462 | 0.5 |
| 55 | 3.42 | 15.8 | 0.516 | 0.3464 | 1.0 |
| 56 | 3.47 | 15.8 | 0.337 | 0.2887 | 0.5 |
| 57 | 3.52 | 15.8 | 0.389 | 0.2338 | 0.8 |
| 58 | 3.55 | 15.8 | 0.390 | 0.2543 | 0.9 |
| 59 | 3.66 | 15.7 | 0.222 | 0.2851 | 0.3 |
| 60 | 3.70 | 15.7 | 0.187 | 0.3208 | 0.1 |
| 61 | 3.90 | 15.7 | 0.302 | 0.3570 | 0.3 |
| 62 | 3.96 | 15.7 | 0.391 | 0.3429 | 0.6 |
| 63 | 4.04 | 15.6 | 0.299 | 0.4069 | 0.2 |
| 64 | 4.09 | 15.6 | 0.221 | 0.3859 | 0.1 |
| 65 | 4.20 | 15.6 | 0.356 | 0.3121 | 0.4 |
| 66 | 4.30 | 15.6 | 0.539 | 0.4541 | 0.8 |
| 67 | 4.45 | 15.5 | 0.214 | 0.4706 | 0.1 |
| 68 | 4.55 | 15.5 | 0.256 | 0.4459 | 0.2 |
| 69 | 4.63 | 15.5 | 0.204 | 0.4453 | 0.1 |
| 70 | 4.73 | 15.4 | 0.351 | 0.5207 | 0.2 |
| 71 | 5.59 | 15.2 | 0.132 | 0.2344 | 0.1 |
| 72 | 5.63 | 15.1 | 0.197 | 0.1976 | 0.2 |

The heat capacity comes to 1.14 MJ/(m³ K), and the last column to 0.0584 W/(m K). The mean mode moves at 0.30 km/s and has a width of 0.35 THz, against a mean spacing between branches of 5.76/72 = 0.080 THz. Weighted by the particle conductivity, the median speed is 0.77 km/s, the median lifetime 1.3 ps and the median mean free path 1.1 nm.

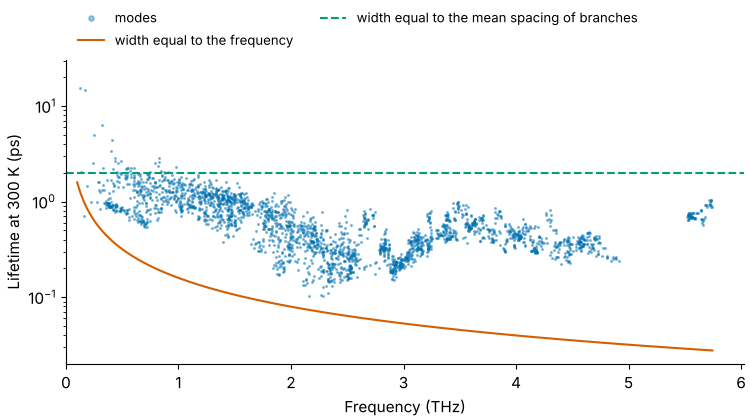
The lifetimes at 300 K of 2,500 modes of S19, picked at random from the mesh's distinct wave vectors. Modes below the dashed line overlap their neighbours, as do some above it where branches crowd. Below the solid line a mode would hardly oscillate, and 1 of those drawn lies there.

#### The conductivity

Conductivities are in W/(m K). x, y and z are the Cartesian axes in which the conventional cell's unit vectors are a = (1.000, 0.000, 0.000), b = (0.000, 1.000, 0.000), c = (−0.199, 0.000, 0.980).

| T (K) | xx | yy | zz | yz | xz | xy | Mean as particles | Mean between branches | Mean in total | Width ÷ frequency, capped at 100%, mean by heat capacity |
| --- | --- | --- | --- | --- | --- | --- | --- | --- | --- | --- |
| 50 | 0.195 | 0.610 | 0.447 | 0.000 | −0.033 | 0.000 | 0.335 | 0.082 | 0.417 | 2.9% |
| 100 | 0.152 | 0.427 | 0.329 | 0.000 | −0.032 | 0.000 | 0.172 | 0.131 | 0.303 | 5.6% |
| 150 | 0.144 | 0.355 | 0.297 | 0.000 | −0.030 | 0.000 | 0.116 | 0.149 | 0.265 | 8.4% |
| 200 | 0.142 | 0.315 | 0.282 | 0.000 | −0.029 | 0.000 | 0.087 | 0.159 | 0.246 | 11.1% |
| 300 | 0.144 | 0.271 | 0.269 | 0.000 | −0.026 | 0.000 | 0.058 | 0.170 | 0.228 | 16.7% |
| 400 | 0.147 | 0.248 | 0.264 | 0.000 | −0.025 | 0.000 | 0.044 | 0.176 | 0.220 | 22.2% |
| 500 | 0.150 | 0.233 | 0.262 | 0.000 | −0.023 | 0.000 | 0.035 | 0.180 | 0.215 | 27.7% |
| 600 | 0.153 | 0.222 | 0.261 | 0.000 | −0.022 | 0.000 | 0.029 | 0.182 | 0.212 | 33.1% |
| 750 | 0.155 | 0.209 | 0.259 | 0.000 | −0.021 | 0.000 | 0.023 | 0.184 | 0.208 | 40.9% |
| 900 | 0.156 | 0.200 | 0.257 | 0.000 | −0.020 | 0.000 | 0.020 | 0.185 | 0.204 | 47.8% |

At 300 K the principal values are 0.139, 0.271 and 0.275, and the terms between branches give 74% of the mean. From 300 to 600 K the mean goes as T to the power −0.11, where particles with a classical heat capacity would give −1. The value at 50 K hangs on few modes, and is the least sure.

With the heat capacity C, the mean conductivity gives the diffusivity κ/C, which sets how fast a change of temperature spreads, and the effusivity √(κC), which sets how much heat a surface takes up.

| T (K) | κ (W/(m K)) | C (MJ/(m³ K)) | Diffusivity (mm²/s) | Effusivity (W √s/(m² K)) |
| --- | --- | --- | --- | --- |
| 100 | 0.303 | 1.02 | 0.298 | 550 |
| 300 | 0.228 | 1.14 | 0.200 | 510 |
| 600 | 0.212 | 1.16 | 0.183 | 490 |

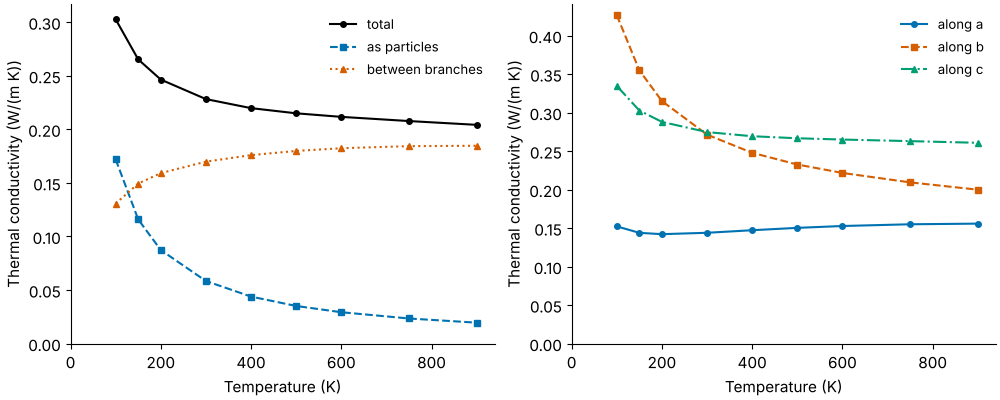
The lattice's thermal conductivity of S19, from the first run (on a mesh, with Lorentzian lines), as the mean over directions with its two parts (left), and in total along the conventional cell's axes (right).

#### Which phonons carry it

| Frequency (THz) | Particle conductivity at 300 K (mW/(m K)) |
| --- | --- |
| 0.00 to 0.29 | 11.7 |
| 0.29 to 0.58 | 12.3 |
| 0.58 to 0.86 | 9.1 |
| 0.86 to 1.15 | 7.9 |
| 1.15 to 1.44 | 4.3 |
| 1.44 to 1.73 | 2.4 |
| 1.73 to 2.02 | 1.2 |
| 2.02 to 2.31 | 1.0 |
| 2.31 to 2.59 | 0.3 |
| 2.59 to 2.88 | 0.3 |
| 2.88 to 3.17 | 0.5 |
| 3.17 to 3.46 | 1.8 |
| 3.46 to 3.75 | 2.2 |
| 3.75 to 4.03 | 1.1 |
| 4.03 to 4.32 | 1.3 |
| 4.32 to 4.61 | 0.4 |
| 4.61 to 4.90 | 0.3 |
| 4.90 to 5.19 | 0.0 |
| 5.19 to 5.48 | 0.0 |
| 5.48 to 5.76 | 0.3 |

| Mean free path up to (nm) | Share of the particle conductivity |
| --- | --- |
| 0.060 | 0.8% |
| 0.12 | 4.0% |
| 0.24 | 11.0% |
| 0.48 | 25.0% |
| 0.96 | 45.6% |
| 1.9 | 66.3% |
| 3.9 | 86.7% |
| 7.7 | 96.1% |

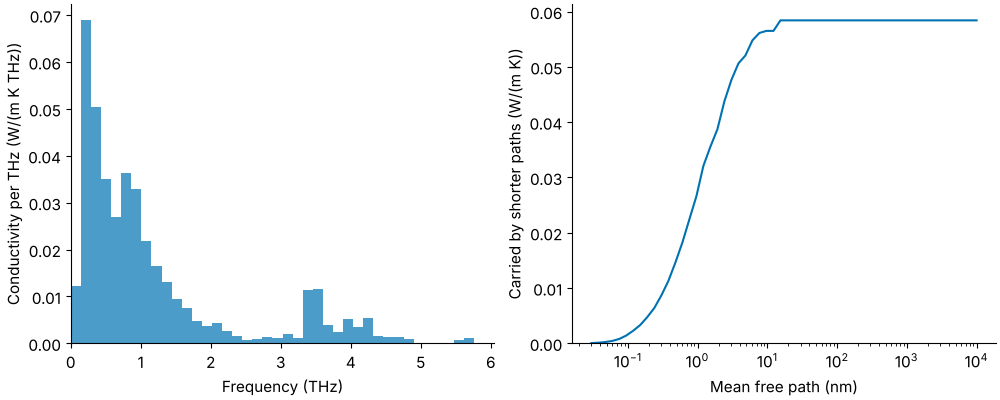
Which phonons of S19 carry the particle part of the conductivity at 300 K, by frequency (left) and accumulated over mean free path (right). Half of it comes from under 0.8 THz, and half from paths shorter than 1.1 nm.

Walls a distance L apart add a rate of about v/L to each mode. This is the mean conductivity with them, taking the terms between branches as unchanged, beside that of an isotopically pure crystal.

| T (K) | Large crystal | L = 10 nm | L = 30 nm | L = 100 nm | L = 1,000 nm | No isotopes |
| --- | --- | --- | --- | --- | --- | --- |
| 100 | 0.303 | 0.250 | 0.277 | 0.293 | 0.302 | 0.303 |
| 300 | 0.228 | 0.220 | 0.225 | 0.227 | 0.228 | 0.228 |
| 600 | 0.212 | 0.209 | 0.211 | 0.211 | 0.212 | 0.212 |

#### Convergence

At 300 K, as means over directions in W/(m K):

| Run | Wave vectors | Range of the constants (Å) | As particles | Between branches | Total |
| --- | --- | --- | --- | --- | --- |
| Main | 280 | 6.80 | 0.058 | 0.170 | 0.228 |
| Coarser mesh | 120 | 6.80 | 0.059 | 0.171 | 0.230 |
| Coarser mesh and shorter range | 120 | 5.57 | 0.054 | 0.171 | 0.224 |

The bar below also uses the test against r²SCAN+rVV10 that was made for the thermal expansion, in which the potential's harmonic forces were 0.98 times DFT's, and its anharmonic ones 1.02 times.

The runs' differences give an error bar on the mean at 300 K. Where the finer mesh gives more, what a mesh misses is taken to go as its spacing. The particle part goes as the harmonic constants to the power 3.5, over the square of the cubic ones, and the coherence roughly as the root of the harmonic ones. Scaling each set to match DFT's forces gives the last two rows.

| Source | Arithmetic | Change (W/(m K)) |
| --- | --- | --- |
| Mesh | 0.230 − 0.228 | 0.002 |
| Range of the constants | 0.224 − 0.230 | −0.006 |
| The potential against DFT, in the particle part | 0.058 × (1.02²/0.98^3.5 − 1) | 0.007 |
| The potential against DFT, in the coherence | 0.170 × (1/√0.98 − 1) | 0.002 |

The root of the sum of their squares is 0.010 W/(m K).

A finite mesh misses the longest sound waves, and relaxation times treat collisions that keep the crystal momentum as if they resisted the flow. Both tend to make the value too low, and leaving out four-phonon scattering and defects makes it too high.

### The polymorph's values

At 300 K the mean is 0.228 ± 0.010 W/(m K). That bar is the mean's alone, and covers the mesh and the range of the third-order constants, and the potential's difference from DFT. It doesn't cover the harmonic supercell's size, four-phonon scattering, the shift of frequencies with temperature or defects, which may matter more.

At 300 K S19 conducts 0.144, 0.271 and 0.275 W/(m K) along its conventional axes a, b and c. Half of its particle part comes from mean free paths under 1.1 nm, and grains of 30 nm would bring the mean down to 0.225 W/(m K).

A screw axis or glide plane pairs bands on the zone's faces. Where the mesh has points there, their heat can be counted as coherence, so that share may be too high and the particle part too low. The total is hardly affected, but the figures for grains and free paths rest on the particle part. In S19 the modes' widths at 300 K average 17% of their frequencies, counting none as over 100%, and modes wider than their frequency hold 0.0% of the heat capacity. The theory takes the widths to be small, so the value is far rougher than its bar. With the force constants interpolated between the supercell's own wave vectors, S19 has imaginary modes down to 0.35i THz, which are left out of any sum that meets them. At q = (−3/10, 1/5, 1/10) in the conventional cell's reciprocal axes, interpolation gives 0.35i THz, and a supercell that holds that wave vector gives 0.38 THz. So that mode is an artefact of the interpolation. False softness tends to overstate the atoms' thermal motion, and makes other values that hang on the lowest modes less sure. The potential has no spins, so magnetic order, its heat capacity and its coupling to the lattice are left out. In S19 50% of the rms force at 300 K isn't harmonic, so its values at that temperature and above are rough. No separate long-range electric term is added to the phonons, so the splitting of longitudinal from transverse optical modes is missing at Γ and rough near it. The values are for a perfect crystal, and assume that the phase survives at each temperature.

The terms between branches here have Lorentzian lines, which overstate the pairs of modes that lie far apart in frequency. A rough test took the modes as damped oscillators instead, with 16 wave vectors, a small supercell and the widths found before. At 300 K it lowers the mean conductivity of S19 by 10%, or 13% in the worst direction. So the values with Lorentzians are probably too high by about that much, which their bars don't cover.

## Inelastic neutron scattering of polymorph S19

The phonons here are calculated in the learned interatomic potential that was used for the structure search.

A neutron that creates a phonon loses that phonon's energy, so the scattering at each momentum transfer Q maps the spectrum. For one mode of angular frequency ω and eigenvector e, the strength is |Σ b·exp(−Q·U·Q/2)·(Q·e)/√m|²·(n + 1)·ħ/(2ω). Σ runs over the primitive cell's N atoms, b is the natural element's coherent scattering length in pymatgen's table, U the atom's mean square displacement, m its mass and n the mode's occupation. The dynamical matrix is taken at Q with the atoms' positions in its phases, so e already holds the phase factor through which the atoms interfere. S(Q, E) is the sum of the strengths in an energy bin, averaged over the directions of Q, and divided by N and by the bin's width. Modes under 0.1 THz are left out.

### Polymorph S19

The phonons are the learned potential's, from a supercell of 192 atoms. In each of 40 shells of Q, 0.25 1/Å thick, 100 vectors were drawn at random. The table gives S(Q, E) in thousandths of fm² per meV and atom, averaged over ranges of Q in 1/Å. Empty rows are skipped. Below the optical modes the scattering comes from few of the vectors, and is the least sure. Warming fills the low modes, but its thermal factor also weakens every one-phonon line, so the warm spectrum can lie under the cold one at high energies.

| Energy (meV) | 20 K, Q 0 to 2 | 20 K, Q 2 to 4 | 20 K, Q 4 to 6 | 20 K, Q 6 to 8 | 20 K, Q 8 to 10 | 300 K, Q 2 to 10 |
| --- | --- | --- | --- | --- | --- | --- |
| 0.0 to 0.6 | 1.0 | 36.2 | 101.0 | 155.6 | 193.0 | 251.5 |
| 0.6 to 1.2 | 8.6 | 105.9 | 195.4 | 418.1 | 455.0 | 629.2 |
| 1.2 to 1.9 | 17.0 | 170.6 | 392.8 | 684.8 | 821.1 | 665.2 |
| 1.9 to 2.5 | 11.9 | 118.7 | 291.1 | 509.4 | 715.8 | 615.4 |
| 2.5 to 3.1 | 13.0 | 142.4 | 352.2 | 637.8 | 858.8 | 670.4 |
| 3.1 to 3.7 | 8.0 | 81.2 | 194.5 | 340.8 | 486.6 | 448.9 |
| 3.7 to 4.3 | 6.8 | 73.5 | 172.3 | 331.2 | 441.1 | 411.0 |
| 4.3 to 5.0 | 5.9 | 60.2 | 144.5 | 258.4 | 391.0 | 320.9 |
| 5.0 to 5.6 | 7.8 | 64.1 | 167.4 | 299.3 | 445.9 | 364.5 |
| 5.6 to 6.2 | 9.6 | 77.6 | 195.1 | 346.4 | 517.2 | 373.8 |
| 6.2 to 6.8 | 6.9 | 49.9 | 131.2 | 234.8 | 351.4 | 238.6 |
| 6.8 to 7.4 | 4.9 | 34.4 | 91.9 | 141.9 | 232.5 | 136.8 |
| 7.4 to 8.1 | 8.4 | 53.9 | 142.2 | 244.2 | 349.0 | 210.9 |
| 8.1 to 8.7 | 6.4 | 39.2 | 106.5 | 180.5 | 281.2 | 163.4 |
| 8.7 to 9.3 | 5.9 | 37.3 | 96.3 | 177.7 | 252.0 | 145.0 |
| 9.3 to 9.9 | 5.9 | 34.2 | 85.2 | 142.6 | 219.5 | 106.5 |
| 9.9 to 10.5 | 5.3 | 31.9 | 79.5 | 141.4 | 214.4 | 94.8 |
| 10.5 to 11.1 | 2.8 | 17.1 | 46.7 | 81.6 | 115.9 | 57.3 |
| 11.1 to 11.8 | 2.7 | 16.4 | 42.6 | 74.2 | 120.7 | 52.3 |
| 11.8 to 12.4 | 4.6 | 26.6 | 64.0 | 120.5 | 172.3 | 68.5 |
| 12.4 to 13.0 | 3.9 | 26.5 | 63.7 | 114.6 | 170.5 | 70.6 |
| 13.0 to 13.6 | 3.0 | 17.3 | 44.7 | 83.6 | 119.3 | 50.7 |
| 13.6 to 14.2 | 3.1 | 17.8 | 48.9 | 89.8 | 138.0 | 51.1 |
| 14.2 to 14.9 | 3.3 | 19.7 | 51.7 | 92.0 | 129.5 | 56.1 |
| 14.9 to 15.5 | 3.0 | 16.5 | 45.4 | 76.9 | 112.7 | 47.5 |
| 15.5 to 16.1 | 1.9 | 12.2 | 28.1 | 54.9 | 72.7 | 31.4 |
| 16.1 to 16.7 | 2.8 | 17.0 | 43.5 | 69.0 | 121.2 | 39.4 |
| 16.7 to 17.3 | 2.0 | 12.4 | 32.7 | 60.7 | 86.2 | 33.2 |
| 17.3 to 18.0 | 1.6 | 9.5 | 24.7 | 45.2 | 63.3 | 26.3 |
| 18.0 to 18.6 | 2.0 | 9.7 | 25.8 | 41.3 | 58.3 | 17.4 |
| 18.6 to 19.2 | 2.1 | 9.2 | 21.9 | 41.1 | 58.9 | 12.0 |
| 19.2 to 19.8 | 1.0 | 4.9 | 12.2 | 22.9 | 30.4 | 6.5 |
| 19.8 to 20.4 | 0.3 | 1.4 | 3.4 | 6.0 | 8.8 | 1.6 |
| 22.3 to 22.9 | 0.1 | 1.6 | 5.0 | 9.5 | 13.6 | 4.5 |
| 22.9 to 23.5 | 0.4 | 5.6 | 16.8 | 30.6 | 42.6 | 15.0 |
| 23.5 to 24.2 | 0.1 | 1.2 | 2.9 | 5.7 | 9.6 | 2.8 |

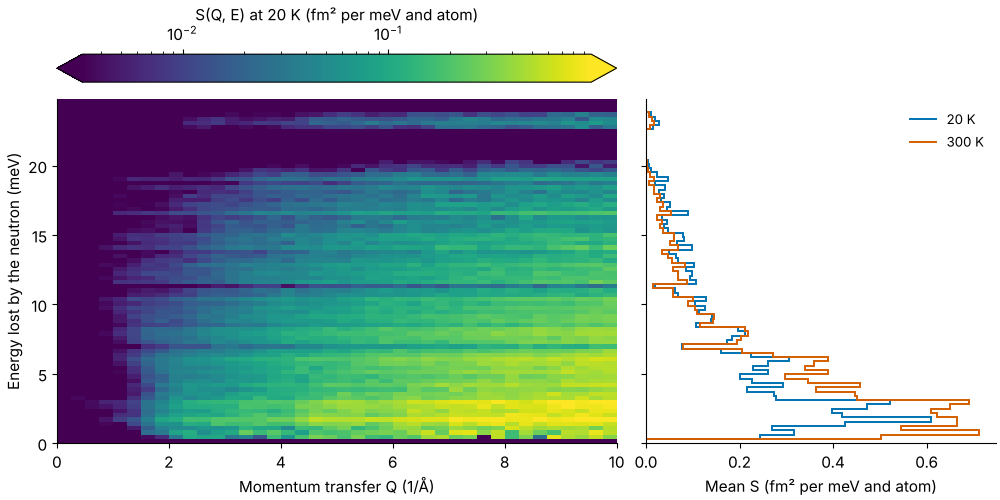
The coherent one-phonon scattering by a powder of S19 at 20 K (left, on a logarithmic scale), and its mean over Q from 2 to 10 1/Å at two temperatures (right). The speckle comes from sampling 100 vectors in each shell of Q.

These are the peaks of the mean spectrum at 20 K. A peak is a bin, 0.31 meV wide, that stands over three combined standard errors above the dip between it and any higher one. The search starts after the first bin that lies wholly above 0.1 THz, and at most the ten highest are listed.

| Energy (meV) | THz | S (fm² per meV and atom) | Standard error of S over ten batches of directions |
| --- | --- | --- | --- |
| 1.7 | 0.41 | 0.6084 | ±0.0159 |
| 2.9 | 0.71 | 0.5221 | ±0.0129 |
| 4.2 | 1.01 | 0.2927 | ±0.0051 |
| 5.1 | 1.24 | 0.2607 | ±0.0085 |
| 6.0 | 1.46 | 0.3065 | ±0.0042 |
| 7.9 | 1.91 | 0.2115 | ±0.0035 |
| 9.1 | 2.21 | 0.1421 | ±0.0027 |
| 9.8 | 2.36 | 0.1267 | ±0.0022 |
| 10.4 | 2.51 | 0.1291 | ±0.0027 |
| 11.6 | 2.81 | 0.1078 | ±0.0028 |

### Limits

As a test, six supercells were drawn from the harmonic phonons' own distribution of displacements, with zero-point motion. This is the rms force that the harmonic constants miss in them, as a share of the whole, at the first of 100, 300 and 600 K where it passes 40%. A large share need not shift an element's mean frequency much.

| T (K) | All atoms of S19 | Mn | Sr | Ag | I |
| --- | --- | --- | --- | --- | --- |
| 300 | 50% | 42% | 30% | 68% | 46% |

The bars cover the sampling alone. Incoherent scattering, absorption, scattering by several phonons and the modes' widths are left out, as is which Q and E an instrument can reach. With the force constants interpolated between the supercell's own wave vectors, S19 has imaginary modes down to 0.35i THz, which are left out of any sum that meets them. At q = (−3/10, 1/5, 1/10) in the conventional cell's reciprocal axes, interpolation gives 0.35i THz, and a supercell that holds that wave vector gives 0.38 THz. So that mode is an artefact of the interpolation. False softness tends to overstate the atoms' thermal motion, and makes other values that hang on the lowest modes less sure. In S19 50% of the rms force at 300 K isn't harmonic, so its values at that temperature and above are rough. No separate long-range electric term is added to the phonons, so the splitting of longitudinal from transverse optical modes is missing at Γ and rough near it. The potential has no spins, and magnetic scattering is left out.

## Powder patterns and thermal motion of polymorph S19

DFT here is VASP in r²SCAN+rVV10.

The phonons here are calculated in the learned interatomic potential that was used for the structure search.

A powder pattern is how a laboratory would recognise the phase. The lines' places follow from the cell by Bragg's law, λ = 2d sin θ, and their strengths from the structure factor F = Σ f·exp(−2π² g·U·g)·exp(2πi g·r), summed over the atoms. Here g is the reciprocal vector of length 1/d, r an atom's place, U its tensor of mean square displacements, and f its scattering strength. For X-rays f starts at the atomic number and falls with sin θ/λ, and for neutrons it's a fixed length, which doesn't grow with the atomic number. Both come from standard tables for neutral, natural atoms. The wavelength is set to λ = 1.5406 Å (copper Kα₁) throughout.

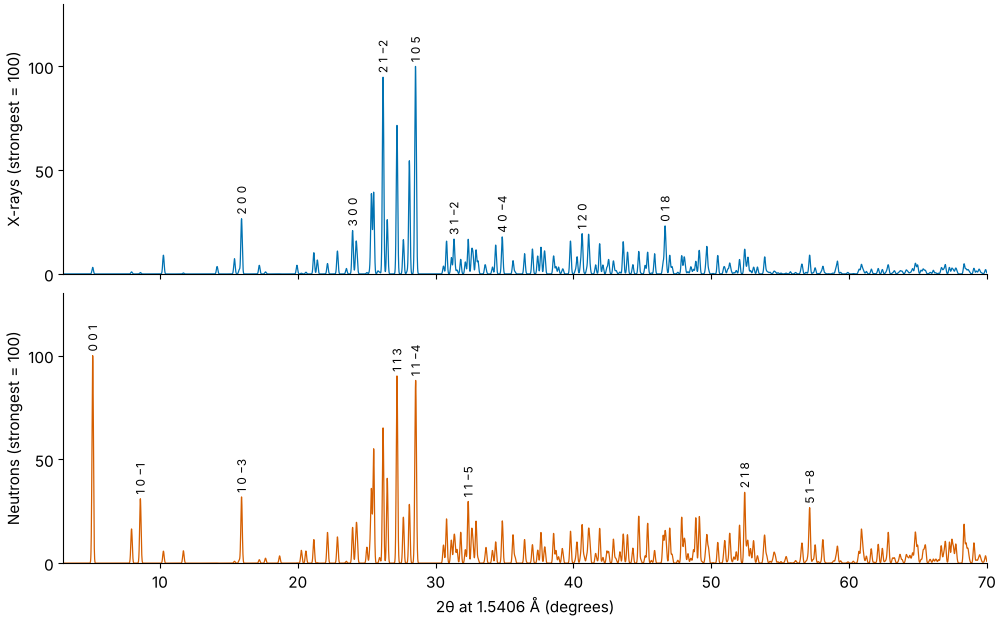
The calculated powder pattern of S19, for X-rays (top) and neutrons (bottom). Lines are given a full width of 0.12°, and some strong peaks are labelled, in the conventional cell of S19, by the reflection that adds the most at their top.

### Polymorph S19

DFT's static cell, in P2_1, has a = 11.292, b = 4.489 and c = 17.367 Å, with α = 90.0°, β = 100.8° and γ = 90.0°. The thermal strain comes from the learned potential's phonons in twelve strained cells. To first order it is the elastic compliance times Σ E·γ/V, where E is a mode's energy with its zero-point part, γ its Grüneisen tensor and V the volume. At 300 K that gives 0.39%, 0.86% and 1.16% along a, b and c. The cell then has a = 11.337, b = 4.528 and c = 17.567 Å, with α = 90.0°, β = 101.1° and γ = 90.0°, which is 2.3% larger in volume. The fractional coordinates are left as DFT's.

#### Thermal motion

An atom of mass m has U = Σ E·e·e*/(m·ω²), averaged over the mesh's wave vectors and summed over the branches, where E is a mode's energy with its zero-point part and e the atom's part of its eigenvector. These come from the learned potential's harmonic phonons, on a mesh of 18×8×4. A finite mesh misses a little of the longest waves' motion. At 300 K the distinct sites have the following, in Å², with B = 8π²U for the mean.

| Element and Wyckoff letter | x | y | z | Least U | Middle | Greatest | Mean U | B |
| --- | --- | --- | --- | --- | --- | --- | --- | --- |
| Mn a | 0.4959 | 0.7126 | 0.5994 | 0.0180 | 0.0245 | 0.0356 | 0.0260 | 2.05 |
| Sr a | 0.4816 | 0.1865 | 0.8426 | 0.0155 | 0.0258 | 0.0284 | 0.0232 | 1.84 |
| Ag a | 0.8632 | 0.5141 | 0.9732 | 0.0289 | 0.0910 | 0.2083 | 0.1094 | 8.64 |
| Ag a | 0.1458 | 0.9226 | 0.6931 | 0.0273 | 0.0345 | 0.1087 | 0.0568 | 4.49 |
| I a | 0.7341 | 0.1828 | 0.1654 | 0.0222 | 0.0235 | 0.0291 | 0.0249 | 1.97 |
| I a | 0.6297 | 0.6869 | 0.9732 | 0.0171 | 0.0229 | 0.0256 | 0.0219 | 1.73 |
| I a | 0.9787 | 0.5947 | 0.5799 | 0.0303 | 0.0445 | 0.0637 | 0.0462 | 3.65 |
| I a | 0.6315 | 0.6913 | 0.7498 | 0.0170 | 0.0230 | 0.0273 | 0.0224 | 1.77 |
| I a | 0.3428 | 0.1946 | 0.6415 | 0.0193 | 0.0215 | 0.0312 | 0.0240 | 1.89 |
| I a | 0.9535 | 0.3098 | 0.7242 | 0.0250 | 0.0295 | 0.0745 | 0.0430 | 3.40 |
| I a | 0.6431 | 0.1927 | 0.5529 | 0.0176 | 0.0209 | 0.0227 | 0.0204 | 1.61 |
| I a | 0.9464 | 0.0452 | 0.8903 | 0.0374 | 0.0409 | 0.0778 | 0.0520 | 4.11 |

| T (K) | Mean U of Mn | Mean U of Sr | Mean U of Ag | Mean U of I |
| --- | --- | --- | --- | --- |
| 0 | 0.0033 | 0.0025 | 0.0042 | 0.0024 |
| 100 | 0.0093 | 0.0081 | 0.0280 | 0.0109 |
| 200 | 0.0175 | 0.0156 | 0.0555 | 0.0213 |
| 300 | 0.0260 | 0.0232 | 0.0831 | 0.0319 |
| 400 | 0.0345 | 0.0309 | 0.1108 | 0.0424 |
| 600 | 0.0516 | 0.0463 | 0.1661 | 0.0636 |
| 900 | 0.0774 | 0.0693 | 0.2491 | 0.0953 |

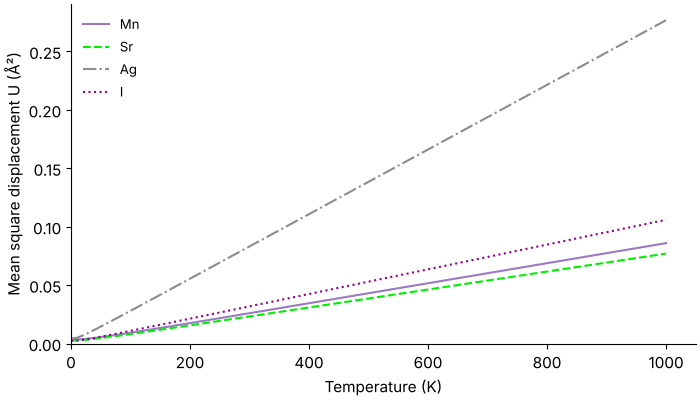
The harmonic mean square displacement along one direction in S19, averaged over directions and over each element's atoms. What remains at 0 K is zero-point motion.

#### The strongest X-ray line, worked through

For 2 1 −2, d = 3.3996 Å, so 2θ = 26.19° and sin θ/λ = 0.1471 per Å. Each element's sum is over its atoms in the calculated cell of 24, and holds their phases and thermal factors.

| Element | f (electrons) | Sum, real part | Imaginary part |
| --- | --- | --- | --- |
| Mn | 20.86 | 1.785 | −0.427 |
| Sr | 32.28 | 1.750 | −0.739 |
| Ag | 41.33 | 0.536 | −0.791 |
| I | 45.91 | 5.937 | −4.038 |

Adding f times each sum gives |F| = 462.4 electrons. The line's strength is |F|² times the number of equivalent reflections, 4, times the Lorentz and polarisation factor (1 + cos²2θ)/(sin²θ·cos θ) = 36.1. Neutrons have the same form without the factor 1 + cos²2θ.

#### Lines

From 2θ = 3.1° to 70°, 311 distinct reflections reach 1% of the strongest for X-rays or for neutrons. These are the 150 strongest. Reflections that overlap are listed apart.

| h k l | d (Å) | 2θ (°) | Equivalents | X-ray F (electrons) | X-ray strength (strongest = 100) | Neutron F (fm) | Neutron strength (strongest = 100) |
| --- | --- | --- | --- | --- | --- | --- | --- |
| 0 0 1 | 17.2367 | 5.12 | 2 | 22.7 | 3.3 | 17.5 | 100.0 |
| 1 0 0 | 11.1235 | 7.94 | 2 | 19.9 | 1.1 | 11.0 | 16.5 |
| 1 0 −1 | 10.2952 | 8.58 | 2 | 17.9 | 0.7 | 16.3 | 31.0 |
| 1 0 1 | 8.6191 | 10.25 | 2 | 75.1 | 9.0 | 2.9 | 0.7 |
| 0 0 2 | 8.6183 | 10.26 | 2 | 17.2 | 0.5 | 7.9 | 5.1 |
| 1 0 −2 | 7.5552 | 11.70 | 2 | 20.2 | 0.5 | 9.7 | 6.0 |
| 0 0 3 | 5.7456 | 15.41 | 2 | 104.9 | 7.7 | 4.9 | 0.9 |
| 2 0 0 | 5.5617 | 15.92 | 2 | 155.2 | 15.8 | 9.8 | 3.3 |
| 1 0 −3 | 5.5611 | 15.92 | 2 | 136.6 | 12.2 | 28.8 | 28.6 |
| 2 0 −2 | 5.1476 | 17.21 | 2 | 88.6 | 4.4 | 7.5 | 1.7 |
| 2 0 −3 | 4.4481 | 19.94 | 2 | 103.3 | 4.4 | 2.5 | 0.1 |
| 0 1 1 | 4.3790 | 20.26 | 4 | 21.5 | 0.4 | 12.0 | 6.2 |
| 2 0 2 | 4.3095 | 20.59 | 2 | 46.3 | 0.8 | 15.3 | 4.9 |
| 1 1 0 | 4.1935 | 21.17 | 4 | 121.5 | 10.8 | 16.9 | 11.3 |
| 1 1 −1 | 4.1445 | 21.42 | 4 | 99.8 | 7.1 | 2.5 | 0.2 |
| 1 1 1 | 4.0082 | 22.16 | 4 | 11.1 | 0.1 | 14.3 | 7.4 |
| 0 1 2 | 4.0081 | 22.16 | 4 | 88.4 | 5.2 | 14.3 | 7.4 |
| 1 1 −2 | 3.8836 | 22.88 | 4 | 136.9 | 11.6 | 19.3 | 12.6 |
| 3 0 0 | 3.7078 | 23.98 | 2 | 279.7 | 22.0 | 33.3 | 17.2 |
| 3 0 −2 | 3.6730 | 24.21 | 2 | 151.0 | 6.3 | 21.0 | 6.7 |
| 1 1 2 | 3.6673 | 24.25 | 4 | 132.6 | 9.7 | 16.9 | 8.7 |
| 2 0 3 | 3.6588 | 24.31 | 2 | 125.8 | 4.3 | 26.3 | 10.4 |
| 0 1 3 | 3.5561 | 25.02 | 4 | 36.8 | 0.7 | 16.4 | 7.7 |
| 2 1 −1 | 3.5256 | 25.24 | 4 | 58.0 | 1.7 | 15.5 | 6.7 |
| 2 1 0 | 3.5112 | 25.35 | 4 | 236.4 | 28.0 | 30.5 | 26.0 |
| 1 1 −3 | 3.5111 | 25.35 | 4 | 156.9 | 12.3 | 17.8 | 8.9 |
| 3 0 1 | 3.4891 | 25.51 | 2 | 356.6 | 31.4 | 52.6 | 38.1 |
| 1 0 −5 | 3.4887 | 25.51 | 2 | 200.2 | 9.9 | 34.9 | 16.7 |
| 2 1 −2 | 3.3996 | 26.19 | 4 | 462.4 | 100.0 | 49.9 | 65.1 |
| 2 1 1 | 3.3614 | 26.50 | 4 | 245.7 | 27.6 | 39.9 | 40.8 |
| 1 1 3 | 3.2756 | 27.20 | 4 | 418.3 | 75.5 | 60.9 | 90.2 |
| 2 0 −5 | 3.2217 | 27.67 | 2 | 289.4 | 17.4 | 43.3 | 22.1 |
| 2 1 −3 | 3.1730 | 28.10 | 4 | 377.7 | 57.5 | 35.1 | 28.3 |
| 1 0 5 | 3.1266 | 28.53 | 2 | 583.3 | 66.4 | 60.6 | 40.8 |
| 2 1 2 | 3.1215 | 28.57 | 4 | 200.5 | 15.6 | 21.5 | 10.3 |
| 1 1 −4 | 3.1209 | 28.58 | 4 | 295.0 | 33.8 | 44.8 | 44.6 |
| 1 0 −6 | 2.9214 | 30.58 | 2 | 154.1 | 4.0 | 29.9 | 8.7 |
| 1 1 4 | 2.9016 | 30.79 | 4 | 92.1 | 2.8 | 22.3 | 9.6 |
| 3 1 −1 | 2.9007 | 30.80 | 4 | 169.8 | 9.5 | 15.8 | 4.8 |
| 2 1 −4 | 2.9006 | 30.80 | 4 | 114.8 | 4.4 | 19.1 | 7.0 |
| 3 1 0 | 2.8686 | 31.15 | 4 | 156.6 | 7.9 | 22.6 | 9.6 |
| 3 1 −2 | 2.8524 | 31.33 | 4 | 228.8 | 16.7 | 23.2 | 10.0 |
| 2 1 3 | 2.8457 | 31.41 | 4 | 93.4 | 2.8 | 21.1 | 8.2 |
| 4 0 −1 | 2.8327 | 31.56 | 2 | 111.3 | 1.9 | 26.6 | 6.5 |
| 3 0 −5 | 2.8095 | 31.83 | 2 | 202.5 | 6.3 | 38.2 | 13.2 |
| 4 0 0 | 2.7809 | 32.16 | 2 | 144.7 | 3.2 | 27.0 | 6.5 |
| 3 1 1 | 2.7637 | 32.37 | 4 | 113.9 | 3.9 | 25.4 | 11.4 |
| 1 1 −5 | 2.7635 | 32.37 | 4 | 214.9 | 13.7 | 32.3 | 18.3 |
| 0 1 5 | 2.7428 | 32.62 | 4 | 193.6 | 11.0 | 29.4 | 15.0 |
| 3 1 −3 | 2.7349 | 32.72 | 4 | 176.8 | 9.1 | 22.8 | 9.0 |
| 4 0 −3 | 2.7172 | 32.94 | 2 | 291.1 | 12.1 | 48.8 | 20.2 |
| 2 0 5 | 2.7056 | 33.08 | 2 | 213.5 | 6.5 | 16.1 | 2.2 |
| 4 0 1 | 2.6657 | 33.59 | 2 | 173.1 | 4.1 | 12.9 | 1.4 |
| 1 0 6 | 2.6600 | 33.67 | 2 | 103.5 | 1.5 | 29.4 | 7.0 |
| 2 1 −5 | 2.6250 | 34.13 | 4 | 115.0 | 3.5 | 19.6 | 6.1 |
| 3 1 2 | 2.6076 | 34.36 | 4 | 236.9 | 14.7 | 25.5 | 10.2 |
| 4 0 −4 | 2.5738 | 34.83 | 2 | 270.9 | 9.3 | 30.7 | 7.2 |
| 3 1 −4 | 2.5716 | 34.86 | 4 | 124.2 | 3.9 | 22.7 | 7.9 |
| 3 0 −6 | 2.5184 | 35.62 | 2 | 236.2 | 6.7 | 43.0 | 13.6 |
| 0 0 7 | 2.4624 | 36.46 | 2 | 299.0 | 10.3 | 40.1 | 11.3 |
| 0 1 6 | 2.4257 | 37.03 | 4 | 212.7 | 10.0 | 25.2 | 8.7 |
| 4 1 −1 | 2.4014 | 37.42 | 4 | 166.6 | 6.0 | 20.6 | 5.7 |
| 4 1 −2 | 2.3874 | 37.65 | 4 | 224.1 | 10.7 | 25.2 | 8.4 |
| 3 1 −5 | 2.3872 | 37.65 | 4 | 115.1 | 2.8 | 21.8 | 6.3 |
| 2 0 6 | 2.3725 | 37.89 | 2 | 276.5 | 8.1 | 22.5 | 3.3 |
| 4 0 3 | 2.3328 | 38.56 | 2 | 285.5 | 8.3 | 46.5 | 13.8 |
| 2 1 5 | 2.3225 | 38.74 | 4 | 135.0 | 3.7 | 21.9 | 6.0 |
| 4 1 1 | 2.2971 | 39.19 | 4 | 78.1 | 1.2 | 21.9 | 5.9 |
| 0 2 0 | 2.2638 | 39.79 | 2 | 398.5 | 15.0 | 45.5 | 12.5 |
| 3 1 4 | 2.2387 | 40.25 | 4 | 98.5 | 1.8 | 23.1 | 6.3 |
| 4 1 −4 | 2.2375 | 40.27 | 4 | 194.8 | 7.0 | 18.4 | 4.0 |
| 4 0 −6 | 2.2240 | 40.53 | 2 | 235.6 | 5.0 | 21.1 | 2.6 |
| 1 2 0 | 2.2183 | 40.64 | 4 | 332.3 | 19.9 | 39.7 | 18.2 |
| 4 1 2 | 2.1944 | 41.10 | 4 | 187.1 | 6.2 | 22.5 | 5.7 |
| 1 1 −7 | 2.1942 | 41.10 | 4 | 272.1 | 13.0 | 28.3 | 9.1 |
| 0 2 2 | 2.1895 | 41.20 | 4 | 148.9 | 3.9 | 22.0 | 5.5 |
| 1 2 −2 | 2.1685 | 41.61 | 4 | 163.8 | 4.6 | 20.3 | 4.6 |
| 4 0 4 | 2.1548 | 41.89 | 2 | 261.7 | 5.8 | 30.1 | 5.0 |
| 5 0 −4 | 2.1534 | 41.92 | 2 | 326.3 | 9.0 | 39.4 | 8.5 |
| 2 1 −7 | 2.1425 | 42.14 | 4 | 165.2 | 4.5 | 15.9 | 2.7 |
| 1 2 2 | 2.1286 | 42.43 | 4 | 137.2 | 3.1 | 22.9 | 5.6 |
| 4 1 −5 | 2.1225 | 42.56 | 4 | 210.9 | 7.2 | 22.4 | 5.4 |
| 0 2 3 | 2.1062 | 42.91 | 4 | 109.0 | 1.9 | 24.4 | 6.3 |
| 2 0 7 | 2.1061 | 42.91 | 2 | 240.4 | 4.6 | 31.4 | 5.2 |
| 3 0 6 | 2.0845 | 43.37 | 2 | 110.1 | 0.9 | 32.6 | 5.5 |
| 4 1 3 | 2.0737 | 43.61 | 4 | 299.7 | 13.8 | 31.0 | 9.8 |
| 2 2 −2 | 2.0722 | 43.64 | 4 | 140.2 | 3.0 | 21.8 | 4.9 |
| 5 0 2 | 2.0600 | 43.92 | 2 | 222.0 | 3.7 | 40.3 | 8.2 |
| 3 1 5 | 2.0591 | 43.94 | 4 | 185.7 | 5.2 | 20.6 | 4.3 |
| 3 0 −8 | 2.0419 | 44.33 | 2 | 200.1 | 3.0 | 30.6 | 4.6 |
| 5 1 −1 | 2.0239 | 44.74 | 4 | 250.2 | 9.1 | 42.7 | 17.8 |
| 5 1 0 | 1.9967 | 45.39 | 4 | 230.1 | 7.5 | 28.8 | 7.9 |
| 5 1 −3 | 1.9963 | 45.40 | 4 | 142.0 | 2.8 | 31.9 | 9.7 |
| 1 1 −8 | 1.9758 | 45.89 | 4 | 273.1 | 10.2 | 25.5 | 6.1 |
| 5 0 −6 | 1.9506 | 46.52 | 2 | 242.7 | 3.9 | 47.1 | 10.1 |
| 4 1 4 | 1.9457 | 46.65 | 4 | 233.1 | 7.2 | 20.2 | 3.7 |
| 0 1 8 | 1.9455 | 46.65 | 4 | 251.4 | 8.4 | 22.0 | 4.4 |
| 2 1 −8 | 1.9451 | 46.66 | 4 | 194.9 | 5.0 | 21.6 | 4.2 |
| 3 2 0 | 1.9321 | 46.99 | 4 | 268.8 | 9.4 | 43.3 | 16.8 |
| 3 2 1 | 1.8991 | 47.86 | 4 | 167.9 | 3.5 | 32.6 | 9.3 |
| 1 2 −5 | 1.8990 | 47.86 | 4 | 214.5 | 5.7 | 38.3 | 12.8 |
| 3 1 6 | 1.8934 | 48.01 | 4 | 147.1 | 2.7 | 25.7 | 5.7 |
| 0 2 5 | 1.8922 | 48.04 | 4 | 206.1 | 5.3 | 22.4 | 4.3 |
| 3 2 −3 | 1.8897 | 48.11 | 4 | 141.0 | 2.5 | 28.5 | 7.0 |
| 6 0 −1 | 1.8823 | 48.31 | 2 | 136.9 | 1.1 | 32.6 | 4.6 |
| 4 1 −7 | 1.8678 | 48.71 | 4 | 139.7 | 2.3 | 27.4 | 6.3 |
| 1 1 8 | 1.8621 | 48.87 | 4 | 127.0 | 1.9 | 32.4 | 8.8 |
| 3 1 −8 | 1.8614 | 48.89 | 4 | 197.1 | 4.6 | 40.0 | 13.5 |
| 2 2 −5 | 1.8522 | 49.15 | 4 | 260.7 | 8.0 | 47.3 | 18.6 |
| 1 2 5 | 1.8336 | 49.68 | 4 | 291.0 | 9.7 | 30.6 | 7.7 |
| 4 0 6 | 1.8294 | 49.80 | 2 | 178.4 | 1.8 | 39.1 | 6.2 |
| 6 0 1 | 1.8066 | 50.48 | 2 | 411.4 | 9.4 | 50.0 | 10.0 |
| 1 2 −6 | 1.7894 | 51.00 | 4 | 142.2 | 2.2 | 34.7 | 9.4 |
| 3 2 3 | 1.7781 | 51.34 | 4 | 220.7 | 5.2 | 39.8 | 12.2 |
| 3 2 −5 | 1.7628 | 51.82 | 4 | 101.1 | 1.1 | 23.8 | 4.3 |
| 1 0 −10 | 1.7554 | 52.06 | 2 | 365.5 | 6.9 | 68.3 | 17.6 |
| 2 1 8 | 1.7441 | 52.42 | 4 | 285.4 | 8.3 | 55.7 | 23.2 |
| 4 1 −8 | 1.7432 | 52.45 | 4 | 111.8 | 1.3 | 29.8 | 6.6 |
| 2 2 5 | 1.7362 | 52.68 | 4 | 276.2 | 7.7 | 32.6 | 7.9 |
| 6 1 −3 | 1.7309 | 52.85 | 4 | 132.1 | 1.7 | 30.8 | 7.0 |
| 4 2 1 | 1.7255 | 53.03 | 4 | 89.6 | 0.8 | 23.3 | 4.0 |
| 0 0 10 | 1.7237 | 53.09 | 2 | 133.7 | 0.9 | 33.1 | 4.0 |
| 4 2 −4 | 1.6998 | 53.89 | 4 | 237.8 | 5.4 | 33.7 | 8.1 |
| 4 1 −9 | 1.6259 | 56.56 | 4 | 175.4 | 2.6 | 25.6 | 4.4 |
| 4 2 3 | 1.6246 | 56.61 | 4 | 186.9 | 3.0 | 31.2 | 6.5 |
| 3 1 8 | 1.6111 | 57.12 | 4 | 176.1 | 2.6 | 40.4 | 10.7 |
| 5 1 −8 | 1.6101 | 57.16 | 4 | 224.1 | 4.2 | 46.1 | 13.9 |
| 5 2 −1 | 1.6003 | 57.55 | 4 | 148.2 | 1.8 | 32.9 | 7.0 |
| 5 2 −3 | 1.5865 | 58.09 | 4 | 133.1 | 1.4 | 26.2 | 4.4 |
| 4 2 −6 | 1.5865 | 58.10 | 4 | 83.4 | 0.6 | 25.2 | 4.0 |
| 5 2 −4 | 1.5603 | 59.17 | 4 | 223.5 | 3.9 | 29.7 | 5.4 |
| 5 2 2 | 1.5236 | 60.74 | 4 | 125.9 | 1.2 | 26.2 | 4.1 |
| 7 1 −3 | 1.5200 | 60.90 | 4 | 214.3 | 3.3 | 44.7 | 11.8 |
| 7 1 −1 | 1.5178 | 61.00 | 4 | 140.8 | 1.4 | 28.8 | 4.9 |
| 6 1 4 | 1.5043 | 61.60 | 4 | 95.9 | 0.6 | 26.5 | 4.1 |
| 0 3 2 | 1.4866 | 62.42 | 4 | 158.4 | 1.7 | 29.1 | 4.8 |
| 7 1 −5 | 1.4768 | 62.88 | 4 | 173.2 | 2.0 | 31.7 | 5.7 |
| 7 1 −6 | 1.4412 | 64.62 | 4 | 200.2 | 2.5 | 29.4 | 4.7 |
| 1 3 3 | 1.4382 | 64.77 | 4 | 186.2 | 2.2 | 37.4 | 7.6 |
| 6 1 5 | 1.4370 | 64.83 | 4 | 232.4 | 3.4 | 37.3 | 7.5 |
| 1 1 11 | 1.4340 | 64.98 | 4 | 183.0 | 2.1 | 28.8 | 4.5 |
| 4 2 6 | 1.4229 | 65.55 | 4 | 126.6 | 1.0 | 33.1 | 5.8 |
| 2 3 −4 | 1.4015 | 66.68 | 4 | 166.5 | 1.6 | 35.0 | 6.4 |
| 3 3 −2 | 1.3959 | 66.98 | 4 | 265.2 | 4.1 | 39.1 | 7.9 |
| 1 2 −10 | 1.3872 | 67.46 | 4 | 217.2 | 2.7 | 45.9 | 10.7 |
| 3 3 1 | 1.3852 | 67.57 | 4 | 154.6 | 1.4 | 33.8 | 5.8 |
| 2 2 −10 | 1.3817 | 67.76 | 4 | 113.9 | 0.7 | 29.3 | 4.4 |
| 0 2 10 | 1.3714 | 68.35 | 4 | 249.8 | 3.5 | 54.6 | 15.0 |
| 3 1 −12 | 1.3688 | 68.49 | 4 | 183.2 | 1.9 | 41.6 | 8.7 |
| 2 3 −5 | 1.3667 | 68.62 | 4 | 170.4 | 1.6 | 33.2 | 5.5 |

### Limits

As a test, six supercells were drawn from the harmonic phonons' own distribution of displacements, with zero-point motion. This is the rms force that the harmonic constants miss in them, as a share of the whole, at the first of 100, 300 and 600 K where it passes 40%. A large share need not shift an element's mean frequency much.

| T (K) | All atoms of S19 | Mn | Sr | Ag | I |
| --- | --- | --- | --- | --- | --- |
| 300 | 50% | 42% | 30% | 68% | 46% |

Texture, absorption, anomalous scattering and diffuse scattering are left out. The neutron pattern is the nuclei's alone, with no magnetic lines. With the force constants interpolated between the supercell's own wave vectors, S19 has imaginary modes down to 0.35i THz, which are left out of any sum that meets them. At q = (−3/10, 1/5, 1/10) in the conventional cell's reciprocal axes, interpolation gives 0.35i THz, and a supercell that holds that wave vector gives 0.38 THz. So that mode is an artefact of the interpolation. False softness tends to overstate the atoms' thermal motion, and makes other values that hang on the lowest modes less sure. In S19 50% of the rms force at 300 K isn't harmonic, so its values at that temperature and above are rough. No separate long-range electric term is added to the phonons, so the splitting of longitudinal from transverse optical modes is missing at Γ and rough near it. Fluorescence from Mn would raise the background at this wavelength (copper Kα₁).

## Local structure and the atoms' vibrations of polymorph S19

The phonons here are calculated in the learned interatomic potential that was used for the structure search.

Total scattering and X-ray absorption fine structure see distances between atoms, blurred by vibration. Neighbours tend to move together, so the blur is less than their separate motions would give. For two atoms joined by the unit vector d, the mean square relative displacement is σ² = d·U₁·d + d·U₂·d − 2⟨(d·u₁)(d·u₂)⟩, where U is an atom's own mean square displacement and the last term is summed over all the phonons with their phases.

### Polymorph S19

The phonons are the learned potential's, from a supercell of 192 atoms and a mesh of 18×8×4 wave vectors. Distances are those of its static structure, with no thermal expansion.

#### Near contacts

Each row is a set of contacts that symmetry makes equal, in the first shell of its two elements. Two elements are listed if their shortest distance is within 1.25 times the larger of their nearest-neighbour distances. A shell ends at the widest gap in their distances that begins within 1.35 times the shortest. σ² is in Å². The last column is the share of the two atoms' separate motion at 300 K that their moving together removes.

| Pair | Length (Å) | In the primitive cell | σ² at 20 K | σ² at 100 K | σ² at 200 K | σ² at 300 K | σ² at 450 K | σ² at 600 K | Correlation |
| --- | --- | --- | --- | --- | --- | --- | --- | --- | --- |
| Mn–I | 2.794 | 2 | 0.0027 | 0.0036 | 0.0059 | 0.0084 | 0.0123 | 0.0162 | 78% |
| Mn–I | 2.847 | 2 | 0.0030 | 0.0043 | 0.0071 | 0.0103 | 0.0151 | 0.0200 | 72% |
| Mn–I | 2.914 | 2 | 0.0038 | 0.0060 | 0.0106 | 0.0154 | 0.0228 | 0.0303 | 69% |
| Mn–I | 2.940 | 2 | 0.0040 | 0.0065 | 0.0115 | 0.0168 | 0.0250 | 0.0331 | 67% |
| Mn–I | 2.997 | 2 | 0.0045 | 0.0083 | 0.0151 | 0.0222 | 0.0330 | 0.0438 | 57% |
| Mn–I | 3.030 | 2 | 0.0046 | 0.0088 | 0.0161 | 0.0237 | 0.0353 | 0.0470 | 51% |
| Sr–I | 3.260 | 2 | 0.0028 | 0.0044 | 0.0078 | 0.0114 | 0.0168 | 0.0223 | 74% |
| Sr–I | 3.277 | 2 | 0.0029 | 0.0047 | 0.0083 | 0.0122 | 0.0181 | 0.0240 | 75% |
| Sr–I | 3.346 | 2 | 0.0032 | 0.0056 | 0.0102 | 0.0149 | 0.0222 | 0.0295 | 66% |
| Sr–I | 3.361 | 2 | 0.0033 | 0.0060 | 0.0108 | 0.0159 | 0.0236 | 0.0314 | 64% |
| Sr–I | 3.362 | 2 | 0.0033 | 0.0058 | 0.0104 | 0.0153 | 0.0227 | 0.0301 | 63% |
| Sr–I | 3.372 | 2 | 0.0034 | 0.0063 | 0.0115 | 0.0169 | 0.0251 | 0.0333 | 64% |
| Sr–I | 3.572 | 2 | 0.0051 | 0.0126 | 0.0240 | 0.0357 | 0.0534 | 0.0711 | 35% |
| Sr–I | 3.638 | 2 | 0.0050 | 0.0128 | 0.0244 | 0.0363 | 0.0542 | 0.0721 | 20% |
| Ag–I | 2.719 | 2 | 0.0021 | 0.0029 | 0.0049 | 0.0071 | 0.0105 | 0.0139 | 86% |
| Ag–I | 2.771 | 2 | 0.0024 | 0.0036 | 0.0062 | 0.0091 | 0.0134 | 0.0178 | 85% |
| Ag–I | 2.786 | 2 | 0.0029 | 0.0056 | 0.0101 | 0.0149 | 0.0222 | 0.0295 | 86% |
| Ag–I | 2.821 | 2 | 0.0027 | 0.0046 | 0.0082 | 0.0120 | 0.0178 | 0.0236 | 76% |
| Ag–I | 2.838 | 2 | 0.0035 | 0.0076 | 0.0143 | 0.0212 | 0.0316 | 0.0420 | 76% |
| Ag–I | 2.921 | 2 | 0.0053 | 0.0156 | 0.0302 | 0.0450 | 0.0673 | 0.0897 | 79% |
| Ag–I | 2.956 | 2 | 0.0052 | 0.0150 | 0.0289 | 0.0431 | 0.0645 | 0.0859 | 76% |
| Ag–I | 2.967 | 2 | 0.0052 | 0.0147 | 0.0284 | 0.0424 | 0.0633 | 0.0844 | 61% |
| I–I | 2.825 | 2 | 0.0020 | 0.0031 | 0.0054 | 0.0078 | 0.0115 | 0.0153 | 94% |
| I–I | 3.083 | 2 | 0.0034 | 0.0081 | 0.0152 | 0.0226 | 0.0337 | 0.0448 | 80% |

Where a shell is narrow, a measurement sees its thermal σ² and the static variance of its lengths added together. By kind, and split at any gap of over 0.2 Å, these are:

| Pair | Contacts in the primitive cell | Mean length (Å) | Static variance (Å²) | Thermal σ² at 20 K (Å²) | At 300 K | Range of lengths (Å) | Range of σ² at 300 K |
| --- | --- | --- | --- | --- | --- | --- | --- |
| Mn–I | 12 | 2.920 | 0.0066 | 0.0038 | 0.0161 | 2.794 to 3.030 | 0.0084 to 0.0237 |
| Sr–I from 3.26 Å | 12 | 3.330 | 0.0020 | 0.0032 | 0.0144 | 3.260 to 3.372 | 0.0114 to 0.0169 |
| Sr–I from 3.57 Å | 4 | 3.605 | 0.0011 | 0.0051 | 0.0360 | 3.572 to 3.638 | 0.0357 to 0.0363 |
| Ag–I | 16 | 2.847 | 0.0073 | 0.0037 | 0.0243 | 2.719 to 2.967 | 0.0071 to 0.0450 |
| I–I from 2.83 Å | 2 | 2.825 | 0.0000 | 0.0020 | 0.0078 | 2.825 to 2.825 | 0.0078 to 0.0078 |
| I–I from 3.08 Å | 2 | 3.083 | 0.0000 | 0.0034 | 0.0226 | 3.083 to 3.083 | 0.0226 to 0.0226 |

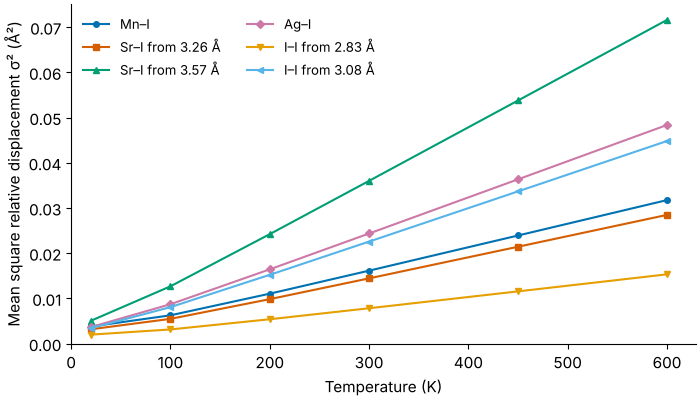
The mean σ² of each kind of near contact in S19. A stiff bond has a small value that rises slowly.

#### Pair distribution

Every pair within 13.5 Å adds a Gaussian of variance σ² at its distance. With ρᵢⱼ(r) the pairs of two elements per Å and per atom, each counted from both of its atoms, ρ the atoms per Å³ and w an element's weight, G(r) = Σ wᵢ·wⱼ·ρᵢⱼ(r)/(⟨w⟩²·r) − 4πr·ρ. Here ρ = 1/35.531. For X-rays w is taken as the atomic number, and for neutrons it is the natural element's scattering length in pymatgen's table. That length is negative for Mn, whose pairs with the other elements give negative peaks. At 300 K, in 1/Å²:

| r (Å) | X-rays | neutrons |
| --- | --- | --- |
| 1.20 | −0.42 | −0.42 |
| 1.30 | −0.46 | −0.46 |
| 1.40 | −0.50 | −0.50 |
| 1.50 | −0.53 | −0.53 |
| 1.60 | −0.57 | −0.57 |
| 1.70 | −0.60 | −0.60 |
| 1.80 | −0.64 | −0.64 |
| 1.90 | −0.67 | −0.67 |
| 2.00 | −0.71 | −0.71 |
| 2.10 | −0.74 | −0.74 |
| 2.20 | −0.78 | −0.78 |
| 2.30 | −0.81 | −0.81 |
| 2.40 | −0.83 | −0.83 |
| 2.50 | −0.79 | −0.77 |
| 2.60 | −0.44 | −0.41 |
| 2.70 | 0.49 | 0.29 |
| 2.80 | 1.13 | 0.36 |
| 2.90 | 0.72 | −0.30 |
| 3.00 | 0.08 | −0.70 |
| 3.10 | −0.21 | −0.51 |
| 3.20 | −0.17 | 0.14 |
| 3.30 | −0.06 | 0.67 |
| 3.40 | −0.22 | 0.49 |
| 3.50 | −0.49 | −0.01 |
| 3.60 | −0.58 | −0.26 |
| 3.70 | −0.42 | −0.16 |
| 3.80 | 0.01 | 0.24 |
| 3.90 | 0.64 | 0.87 |
| 4.00 | 1.27 | 1.51 |
| 4.10 | 1.58 | 1.86 |
| 4.20 | 1.49 | 1.84 |
| 4.30 | 1.24 | 1.66 |
| 4.40 | 0.97 | 1.39 |
| 4.50 | 0.63 | 0.93 |
| 4.60 | 0.27 | 0.35 |
| 4.70 | −0.04 | −0.15 |
| 4.80 | −0.26 | −0.49 |
| 4.90 | −0.43 | −0.69 |
| 5.00 | −0.58 | −0.83 |
| 5.10 | −0.69 | −0.97 |
| 5.20 | −0.78 | −1.07 |
| 5.30 | −0.82 | −1.07 |
| 5.40 | −0.81 | −0.93 |
| 5.50 | −0.69 | −0.66 |
| 5.60 | −0.48 | −0.32 |
| 5.70 | −0.28 | −0.05 |
| 5.80 | −0.14 | 0.10 |
| 5.90 | −0.12 | 0.10 |
| 6.00 | −0.23 | −0.04 |
| 6.10 | −0.33 | −0.18 |
| 6.20 | −0.27 | −0.23 |
| 6.30 | −0.11 | −0.20 |
| 6.40 | 0.03 | −0.19 |
| 6.50 | 0.04 | −0.23 |
| 6.60 | −0.04 | −0.32 |
| 6.70 | −0.08 | −0.37 |
| 6.80 | 0.03 | −0.25 |
| 6.90 | 0.26 | 0.12 |
| 7.00 | 0.54 | 0.63 |
| 7.10 | 0.77 | 1.08 |
| 7.20 | 0.87 | 1.28 |
| 7.30 | 0.87 | 1.23 |
| 7.40 | 0.77 | 1.02 |
| 7.50 | 0.57 | 0.68 |
| 7.60 | 0.31 | 0.28 |
| 7.70 | 0.07 | −0.07 |
| 7.80 | −0.05 | −0.26 |
| 7.90 | −0.06 | −0.28 |
| 8.00 | −0.02 | −0.20 |

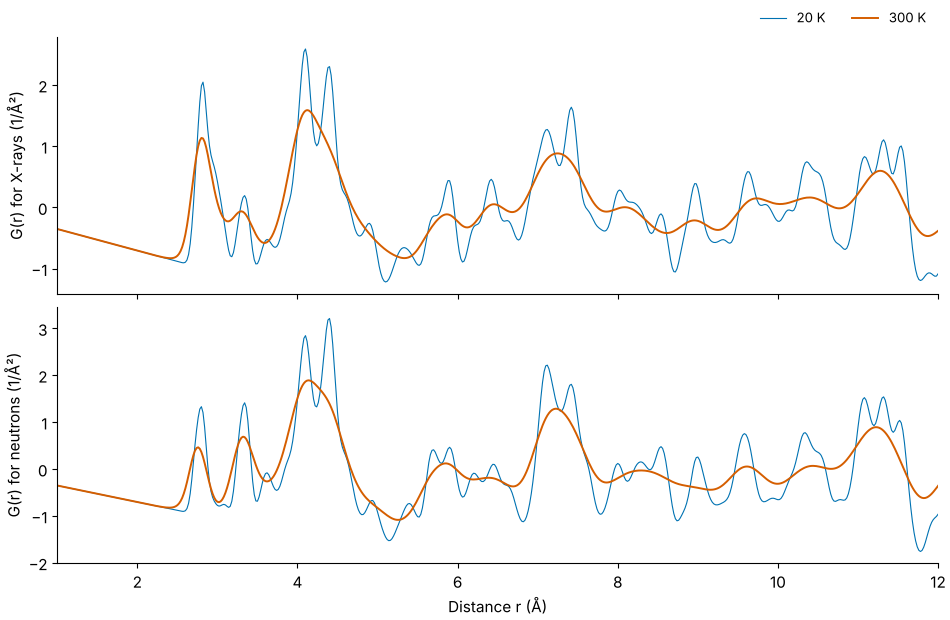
The reduced pair distribution function of S19 at 20 and 300 K, weighted for X-rays and for neutrons. The peaks' widths come from harmonic vibration alone, with no instrument's blur.

#### Kinetic energies and isotopes

An atom's kinetic energy K is half of its share of every mode's energy, and its mean force constant is its mass times its mean square angular frequency. K exceeds the classical 3kT/2 by an amount that, when hot, goes as the force constant over the mass, so among one element's sites the stiffest draws the heavy isotopes most. Modes too soft to count elsewhere are given their classical energy here. For a nominal isotope one unit heavier than the element's mean mass m, whether or not it has one, ln β = (K/kT − 3/2)/(m + 1), to first order in the mass. For the first site below at 300 K that is (40.069/25.852 − 1.5)/(54.94 + 1) = 0.89×10⁻³. Between two phases at equilibrium the difference of their 1000 ln β is the vibrational part of the fractionation, per thousand. In the heaviest elements the nucleus's size matters more.

| Element | Atoms | Nearest neighbour (Å) | K at 20 K (meV) | K at 300 K | K at 600 K | Force constant (N/m) | 1000 ln β at 300 K | At 600 K |
| --- | --- | --- | --- | --- | --- | --- | --- | --- |
| Mn | 2 | 2.794 | 11.487 | 40.069 | 78.206 | 57 | 0.89 | 0.22 |
| Sr | 2 | 3.260 | 9.361 | 39.611 | 77.974 | 58 | 0.36 | 0.09 |
| Ag | 2 | 2.719 | 6.578 | 39.266 | 77.801 | 42 | 0.17 | 0.04 |
| Ag | 2 | 2.771 | 6.660 | 39.246 | 77.791 | 40 | 0.17 | 0.04 |
| I | 2 | 2.771 | 7.501 | 39.337 | 77.837 | 57 | 0.17 | 0.04 |
| I | 2 | 2.719 | 7.835 | 39.383 | 77.860 | 61 | 0.18 | 0.05 |
| I | 2 | 2.825 | 7.176 | 39.326 | 77.831 | 55 | 0.17 | 0.04 |
| I | 2 | 2.794 | 7.275 | 39.296 | 77.816 | 52 | 0.16 | 0.04 |
| I | 2 | 2.821 | 7.187 | 39.278 | 77.807 | 50 | 0.15 | 0.04 |
| I | 2 | 2.825 | 7.404 | 39.329 | 77.833 | 56 | 0.17 | 0.04 |
| I | 2 | 2.847 | 7.603 | 39.334 | 77.835 | 56 | 0.17 | 0.04 |
| I | 2 | 2.786 | 7.467 | 39.317 | 77.826 | 54 | 0.16 | 0.04 |

### Limits

As a test, six supercells were drawn from the harmonic phonons' own distribution of displacements, with zero-point motion. This is the rms force that the harmonic constants miss in them, as a share of the whole, at the first of 100, 300 and 600 K where it passes 40%. A large share need not shift an element's mean frequency much.

| T (K) | All atoms of S19 | Mn | Sr | Ag | I |
| --- | --- | --- | --- | --- | --- |
| 300 | 50% | 42% | 30% | 68% | 46% |

The motion is harmonic, so the peaks are symmetric. These values have no error bar of their own. With the force constants interpolated between the supercell's own wave vectors, S19 has imaginary modes down to 0.35i THz, which are left out of any sum that meets them. At q = (−3/10, 1/5, 1/10) in the conventional cell's reciprocal axes, interpolation gives 0.35i THz, and a supercell that holds that wave vector gives 0.38 THz. So that mode is an artefact of the interpolation. False softness tends to overstate the atoms' thermal motion, and makes other values that hang on the lowest modes less sure. The potential has no spins, so magnetic order, its heat capacity and its coupling to the lattice are left out. In S19 50% of the rms force at 300 K isn't harmonic, so its values at that temperature and above are rough. No separate long-range electric term is added to the phonons, so the splitting of longitudinal from transverse optical modes is missing at Γ and rough near it.

## Optical properties of SrMnAg2I8 in polymorph S19

It is one ordered structure, in space group P21.

#### Set-up

The cell has 24 atoms, and these vectors in Å, which fix the axes x, y and z and all fractional coordinates: a₁ = (0.0000, -4.4887, 0.0000); a₂ = (-11.2923, 0.0000, -0.0653); a₃ = (3.3537, 0.0000, -17.0397). The ground state is that of r²SCAN+rVV10 in VASP, at 600 eV on a 5×2×2 mesh, with 238 valence electrons. A Hubbard U − J of 1.8 eV on the d shell of Mn is added, as calculated in VASP for this composition, chosen within the range tried to match HSE06's moment, and the structure is kept as it was relaxed, without a U and with the relaxation's own spins. The spins are in the lowest collinear order that was found for a cell of 24 atoms, with all parallel.

```
       N       E                     dE             d eps       ncg     rms          rms(c)
DAV:   1     0.236484994349E+04    0.23648E+04   -0.12375E+05 10500   0.166E+03
DAV:   2    -0.234216862337E+03   -0.25991E+04   -0.24602E+04 12705   0.702E+02
DAV:   3    -0.596365841595E+03   -0.36215E+03   -0.34590E+03 13425   0.238E+02
DAV:   4    -0.635075851735E+03   -0.38710E+02   -0.36346E+02 12480   0.657E+01
DAV:   5    -0.639758917647E+03   -0.46831E+01   -0.45517E+01 13575   0.243E+01
DAV:   6    -0.640316085292E+03   -0.55717E+00   -0.54891E+00 10335   0.657E+00    0.408E+01
DAV:   7    -0.553742260608E+03    0.86574E+02   -0.13349E+02 12240   0.982E+01    0.410E+01
DAV:   8    -0.549653189031E+03    0.40891E+01   -0.71706E+01 12975   0.113E+02    0.254E+01
DAV:   9    -0.550960230671E+03   -0.13070E+01   -0.53929E+00 12630   0.145E+01    0.202E+01
DAV:  10    -0.552561130165E+03   -0.16009E+01   -0.26427E+00 12255   0.210E+01    0.119E+01
DAV:  11    -0.552686010807E+03   -0.12488E+00   -0.30400E+00 12885   0.267E+01    0.540E+00
DAV:  12    -0.552646472158E+03    0.39539E-01   -0.10385E+00 13200   0.626E+00    0.586E+00
DAV:  13    -0.552672665279E+03   -0.26193E-01   -0.56261E-02 12120   0.123E+00    0.561E+00
DAV:  14    -0.552746988137E+03   -0.74323E-01   -0.76293E-02 12915   0.378E+00    0.306E+00
DAV:  15    -0.552776413802E+03   -0.29426E-01   -0.11259E-01 12420   0.372E+00    0.168E+00
DAV:  16    -0.552776951555E+03   -0.53775E-03   -0.27277E-02 12840   0.195E+00    0.753E-01
DAV:  17    -0.552776961250E+03   -0.96952E-05   -0.52820E-03 13560   0.432E-01    0.509E-01
DAV:  18    -0.552775352365E+03    0.16089E-02   -0.26159E-03 12810   0.911E-01    0.286E-01
DAV:  19    -0.552774652404E+03    0.69996E-03   -0.29172E-03 13245   0.439E-01    0.176E-01
DAV:  20    -0.552774245347E+03    0.40706E-03   -0.71477E-04 13335   0.283E-01    0.943E-02
DAV:  21    -0.552774033495E+03    0.21185E-03   -0.55248E-04 12855   0.208E-01    0.592E-02
DAV:  22    -0.552773972803E+03    0.60692E-04   -0.38869E-04 11865   0.961E-02    0.494E-02
DAV:  23    -0.552773944534E+03    0.28269E-04   -0.70542E-05 11325   0.538E-02    0.383E-02
DAV:  24    -0.552773954205E+03   -0.96713E-05   -0.37898E-05  9090   0.304E-02    0.364E-02
DAV:  25    -0.552773943396E+03    0.10809E-04   -0.72780E-06  5850   0.620E-02    0.226E-02
DAV:  26    -0.552773928141E+03    0.15255E-04   -0.24189E-05  7500   0.683E-02    0.138E-02
DAV:  27    -0.552773923092E+03    0.50487E-05   -0.76808E-06  6000   0.381E-02
   1 F= -.55277392E+03 E0= -.55277392E+03  d E =-.826143E-15  mag=    10.0000
```

Its density was then held while many empty bands were found on other meshes. ε₂ is the sum of the squared dipoles of all the vertical transitions at each energy, broadened by Gaussians of 0.1 eV, since tetrahedra need too much memory in so large a cell. This treats electrons and holes as independent, so it has no excitons, no local fields and no transitions that need a phonon. These are the optical run's main settings.

```
ENCUT = 600
NBANDS = 369
ISMEAR = 0
SIGMA = 0.1
ISPIN = 2
LDAU = True
LDAUL = 2 -1 -1 -1
LDAUU = 1.8 0.0 0.0 0.0
METAGGA = R2SCAN
LUSE_VDW = True
BPARAM = 11.95
CPARAM = 0.0093
ICHARG = 11
LOPTICS = True
OMEGAMAX = 120
NEDOS = 12001
CSHIFT = 1e-06
```

#### Convergence

Both meshes are moved off Γ by half a step, along each axis that has more than one point. A point that lies right on a light band's edge gives that edge too much weight, and here the edge is at Γ.

On the 6×2×2 mesh VASP's real part begins with the static tensor:

```
  frequency dependent      REAL DIELECTRIC FUNCTION (independent particle, no local field effects) density-density
     E(ev)        X           Y           Z
    0.000000    5.037826    5.783607    9.345122
```

On the 8×4×2 mesh VASP's real part begins with the static tensor:

```
  frequency dependent      REAL DIELECTRIC FUNCTION (independent particle, no local field effects) density-density
     E(ev)        X           Y           Z
    0.000000    5.051248    5.785464    9.349527
```

| Mesh | Distinct points | Bands | Complete to (eV) | Least direct gap (eV) | ε₁(0) along x | Along y | Along z | Mean |
| --- | --- | --- | --- | --- | --- | --- | --- | --- |
| 6×2×2 | 6 | 420 | 25.88 | 1.193 | 5.036 | 5.781 | 9.336 | 6.718 |
| 8×4×2 | 16 | 420 | 25.8 | 1.185 | 5.050 | 5.783 | 9.341 | 6.725 |

A run is complete up to its top band's lowest level, measured from the valence top. VASP rounds the number of bands up to suit its processors, so two meshes can have unlike numbers. The finer mesh is the one used from here on. As a check, the static limit was also summed directly from the dipoles at the mesh's points, as ε = 1 + (8π e²/V) Σ w r²/ΔE, where r² is the squared dipole as a mean over x, y and z, with e² = 14.400 eV Å, V = 864.69 Å³ and w each point's weight with its spins. That gives 6.725, against 6.729 from VASP. Up to 23 eV, where both runs are complete, this sum is 6.673 on the coarser mesh and 6.680 on the finer. The table shows how this sum and the oscillator strengths build up with the transitions' energy.

| Up to (eV) | ε₁(0) so far | Electrons' worth of strength |
| --- | --- | --- |
| 2 | 2.596 | 2.92 |
| 3 | 3.233 | 5.07 |
| 4 | 3.374 | 6.24 |
| 5 | 3.887 | 12.90 |
| 6 | 4.432 | 23.30 |
| 7 | 5.067 | 40.15 |
| 8 | 5.565 | 57.60 |
| 9 | 5.895 | 72.50 |
| 10 | 6.123 | 85.33 |
| 12 | 6.396 | 105.61 |
| 14 | 6.518 | 118.24 |
| 16 | 6.582 | 127.27 |
| 18 | 6.620 | 134.13 |
| 20 | 6.643 | 139.29 |
| 22 | 6.663 | 144.64 |
| 24 | 6.693 | 154.85 |
| 26 | 6.707 | 159.95 |
| 28 | 6.715 | 163.54 |
| 30 | 6.718 | 165.39 |
| all | 6.725 | 175.03 |

A complete set of bands would give about the cell's 238 electrons, so 63 are missing, all in transitions above 25.8 eV. One electron's strength at the energy ΔE adds (4π e² ħ²/mV)/ΔE² = 1.59 eV²/ΔE² to the static permittivity. So the permittivity here is too low, by at most 63 × 1.59/25.8² = 0.15, and by less as far as those transitions lie higher.

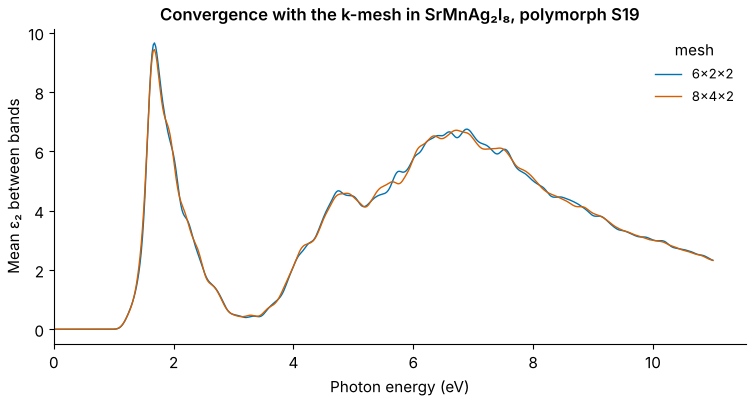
The mean ε₂ of transitions between bands on each k-mesh, as calculated, with no shift and no further smoothing.

#### The gap

The band edges were sought on the finer mesh and in a further run at the held density, at Γ and at the points where the band edges lay without a U. These are VASP's levels in eV round the gap, where the edges and the least direct gap lie.

```
 spin component 1
 k-point     2 :      -0.2500    0.0000   -0.5000
  band No.  band energies     occupation
    123       2.5405      1.00000
    124       2.7604      1.00000
    125       4.1028      0.00000
    126       4.1319      0.00000
 spin component 2
 k-point     3 :       0.0000    0.0000    0.0000
  band No.  band energies     occupation
    113       2.4900      1.00000
    114       2.5994      1.00000
    115       3.7036      0.00000
    116       4.5846      0.00000
 spin component 1
 k-point     3 :       0.0000    0.0000    0.0000
  band No.  band energies     occupation
    123       2.5855      1.00000
    124       2.6852      1.00000
    125       3.7048      0.00000
    126       4.5836      0.00000
```

So r²SCAN+rVV10+U has the valence top at (-0.25, 0, -0.5), spin 1 and the conduction bottom at Γ, spin 2, and its gap is 3.7036 − 2.7604 = 0.943 eV. The least direct gap is 1.020 eV, at Γ, spin 1.

A semilocal functional tends to make gaps too narrow, so the levels were calculated again in the hybrid HSE06, with no U. A gap needs fewer k-points than a spectrum does. It was run at 500 eV on a 3×2×1 mesh, with the points where the band edges lay without a U added at no weight where the mesh lacks them. r²SCAN+U was run first with the same settings and no rVV10, to give the starting orbitals and a gap to compare with.

```
 spin component 1
 k-point     1 :       0.0000    0.0000    0.0000
  band No.  band energies     occupation
    123       2.5940      1.00000
    124       2.6929      1.00000
    125       3.7112      0.00000
    126       4.5889      0.00000
 k-point     2 :       0.3333    0.0000    0.0000
  band No.  band energies     occupation
    123       2.5437      1.00000
    124       2.6552      1.00000
    125       3.9123      0.00000
    126       4.2491      0.00000
 k-point     3 :       0.0000    0.5000    0.0000
  band No.  band energies     occupation
    123       2.6081      1.00000
    124       2.7191      1.00000
    125       3.7394      0.00000
    126       4.5842      0.00000
 k-point     4 :       0.3333    0.5000    0.0000
  band No.  band energies     occupation
    123       2.6250      1.00000
    124       2.6356      1.00000
    125       3.9198      0.00000
    126       4.2453      0.00000
 k-point     5 :      -0.2500    0.0000   -0.5000
  band No.  band energies     occupation
    123       2.5491      1.00000
    124       2.7664      1.00000
    125       4.1092      0.00000
    126       4.1388      0.00000
 spin component 2
 k-point     1 :       0.0000    0.0000    0.0000
  band No.  band energies     occupation
    113       2.4990      1.00000
    114       2.6077      1.00000
    115       3.7102      0.00000
    116       4.5900      0.00000
 k-point     2 :       0.3333    0.0000    0.0000
  band No.  band energies     occupation
    113       2.3569      1.00000
    114       2.3806      1.00000
    115       3.9140      0.00000
    116       4.2494      0.00000
 k-point     3 :       0.0000    0.5000    0.0000
  band No.  band energies     occupation
    113       2.3728      1.00000
    114       2.6250      1.00000
    115       3.7399      0.00000
    116       4.5856      0.00000
 k-point     4 :       0.3333    0.5000    0.0000
  band No.  band energies     occupation
    113       2.3496      1.00000
    114       2.4602      1.00000
    115       3.9211      0.00000
    116       4.2470      0.00000
 k-point     5 :      -0.2500    0.0000   -0.5000
  band No.  band energies     occupation
    113       2.3925      1.00000
    114       2.4840      1.00000
    115       4.1096      0.00000
    116       4.1404      0.00000
```

Its gap is 3.7102 − 2.7664 = 0.944 eV, and its least direct gap among these few points 1.018 eV. The hybrid then took these settings and cycles.

```
ENCUT = 500
NBANDS = 132
ISPIN = 2
GGA = PE
LHFCALC = True
HFSCREEN = 0.20787
PRECFOCK = Fast
```

```
       N       E                     dE             d eps       ncg     rms          rms(c)
DAV:   1    -0.884670896452E+02   -0.88467E+02   -0.29030E+00  4356   0.145E+01    0.329E+00
DAV:   2    -0.885505693751E+02   -0.83480E-01   -0.73218E-01  4320   0.388E+00    0.445E+00
DAV:   3    -0.885520458770E+02   -0.14765E-02   -0.73584E-02  4572   0.238E+00    0.574E+00
DAV:   4    -0.885493052955E+02    0.27406E-02   -0.16905E-02  4848   0.118E+00    0.486E+00
DAV:   5    -0.885485899674E+02    0.71533E-03   -0.30491E-03  3012   0.454E-01    0.370E+00
DAV:   6    -0.885482943208E+02    0.29565E-03   -0.19872E-03  2484   0.264E-01    0.280E+00
DAV:   7    -0.885480817214E+02    0.21260E-03   -0.32055E-04  1836   0.166E-01
   1 F= -.88548082E+02 E0= -.88548082E+02  d E =-.310514E-25  mag=    10.0000
```

These are its levels at every point that was run.

```
 spin component 1
 k-point     1 :       0.0000    0.0000    0.0000
  band No.  band energies     occupation
    123       2.1914      1.00000
    124       2.3095      1.00000
    125       3.8456      0.00000
    126       4.7933      0.00000
 k-point     2 :       0.3333    0.0000    0.0000
  band No.  band energies     occupation
    123       2.1356      1.00000
    124       2.2567      1.00000
    125       4.0611      0.00000
    126       4.4232      0.00000
 k-point     3 :       0.0000    0.5000    0.0000
  band No.  band energies     occupation
    123       2.2148      1.00000
    124       2.3299      1.00000
    125       3.8717      0.00000
    126       4.7896      0.00000
 k-point     4 :       0.3333    0.5000    0.0000
  band No.  band energies     occupation
    123       2.2236      1.00000
    124       2.2305      1.00000
    125       4.0675      0.00000
    126       4.4194      0.00000
 k-point     5 :      -0.2500    0.0000   -0.5000
  band No.  band energies     occupation
    123       2.1262      1.00000
    124       2.3818      1.00000
    125       4.2665      0.00000
    126       4.3096      0.00000
 spin component 2
 k-point     1 :       0.0000    0.0000    0.0000
  band No.  band energies     occupation
    113       2.1215      1.00000
    114       2.2224      1.00000
    115       3.8447      0.00000
    116       4.7939      0.00000
 k-point     2 :       0.3333    0.0000    0.0000
  band No.  band energies     occupation
    113       1.9296      1.00000
    114       1.9397      1.00000
    115       4.0622      0.00000
    116       4.4231      0.00000
 k-point     3 :       0.0000    0.5000    0.0000
  band No.  band energies     occupation
    113       1.9592      1.00000
    114       2.2431      1.00000
    115       3.8716      0.00000
    116       4.7906      0.00000
 k-point     4 :       0.3333    0.5000    0.0000
  band No.  band energies     occupation
    113       1.8975      1.00000
    114       2.0276      1.00000
    115       4.0684      0.00000
    116       4.4206      0.00000
 k-point     5 :      -0.2500    0.0000   -0.5000
  band No.  band energies     occupation
    113       1.9495      1.00000
    114       2.0672      1.00000
    115       4.2665      0.00000
    116       4.3106      0.00000
```

The valence top lies at (-0.25, 0, -0.5) in spin 1 and the conduction bottom at Γ in spin 2, so the gap is 3.8447 − 2.3818 = 1.463 eV. Among these points the least direct gap is 1.536 eV, at Γ. At the same settings the hybrid thus changes the gap by +0.519 eV. Those settings, with no rVV10, a lower cutoff and fewer points, take the gap from r²SCAN+rVV10+U's 0.943 to 0.944 eV, which no error bar here covers. Against the gap of the spectrum's own bands, HSE06's lies 1.4629 − 0.9432 = 0.5197 eV higher. Moving all their empty levels up by that puts their least direct gap at 1.020 + 0.520 = 1.54 eV.

These are the gaps within each spin, from the levels of those two runs.

| Spin | r²SCAN+U (eV) | HSE06 (eV) | Change |
| --- | --- | --- | --- |
| 1 | 0.945 | 1.464 | +0.519 |
| 2 | 1.085 | 1.602 | +0.517 |

For an error bar both were run again on a 2×1×1 mesh. First r²SCAN+U, then HSE06:

```
 spin component 1
 k-point     3 :      -0.2500    0.0000   -0.5000
  band No.  band energies     occupation
    123       2.5642      1.00000
    124       2.7779      1.00000
    125       4.1204      0.00000
    126       4.1477      0.00000
 spin component 2
 k-point     1 :       0.0000    0.0000    0.0000
  band No.  band energies     occupation
    113       2.5077      1.00000
    114       2.6224      1.00000
    115       3.7201      0.00000
    116       4.6007      0.00000
```

```
 spin component 1
 k-point     3 :      -0.2500    0.0000   -0.5000
  band No.  band energies     occupation
    123       2.1511      1.00000
    124       2.4025      0.99992
    125       4.2800      0.00000
    126       4.3227      0.00000
 spin component 2
 k-point     1 :       0.0000    0.0000    0.0000
  band No.  band energies     occupation
    113       2.1242      1.00000
    114       2.2362      1.00000
    115       3.8601      0.00000
    116       4.8058      0.00000
```

Here the gaps are 3.7201 − 2.7779 = 0.942 eV and 3.8601 − 2.4025 = 1.458 eV, so the hybrid's change is +0.515 eV. HSE06's gaps on the two meshes differ by |1.4629 − 1.4576| = 0.0053 eV.

Heavy atoms' orbitals make up part of the band edges, so r²SCAN+U was also run with spinors and spin–orbit coupling, self-consistently on a 3×1×1 mesh with the points where the band edges lay without a U added, and with the spins along z. These are the edges without the coupling, and then with it, where each level holds one electron.

```
 spin component 1
 k-point     3 :      -0.2500    0.0000   -0.5000
  band No.  band energies     occupation
    123       2.5490      1.00000
    124       2.7676      1.00000
    125       4.1068      0.00000
    126       4.1361      0.00000
 spin component 2
 k-point     1 :       0.0000    0.0000    0.0000
  band No.  band energies     occupation
    113       2.5030      1.00000
    114       2.6081      1.00000
    115       3.7081      0.00000
    116       4.5879      0.00000
```

```
 k-point     4 :      -0.2500    0.0000   -0.5000
  band No.  band energies     occupation
    235       2.5746      1.00000
    236       2.6175      1.00000
    237       2.6592      1.00000
    238       2.8523      1.00000
    239       4.1412      0.00000
    240       4.1501      0.00000
    241       4.1737      0.00000
    242       4.2022      0.00000
 k-point     1 :       0.0000    0.0000    0.0000
  band No.  band energies     occupation
    235       2.6891      1.00000
    236       2.7612      1.00000
    237       2.7726      1.00000
    238       2.7780      1.00000
    239       3.7605      0.00000
    240       3.7617      0.00000
    241       4.6528      0.00000
    242       4.6545      0.00000
```

The gap goes from 3.7081 − 2.7676 = 0.941 eV to 3.7605 − 2.8523 = 0.908 eV, a change of -0.032 eV. Added to HSE06's gap, that gives 1.43 eV. The spectrum below leaves the coupling out.

#### Which transitions are allowed

A transition's oscillator strength along an axis is f = ΔE |r|² / (ħ²/2m), with r the dipole between its two states, read from VASP's file WAVEDER. It is added up over degenerate levels, for one spin. ħ²/2m is 3.810 eV Å². Here and below, physical constants are CODATA's. V1 is the highest filled band and C1 the lowest empty one. Here a transition counts as allowed if f reaches 0.05 along some axis, as forbidden if it stays under 0.001, and as weak in between. These are the lowest at the points of the further run, among those from at most the 11 highest filled bands to at most the 7 lowest empty ones, with r²SCAN+rVV10+U's own energies.

At (0.062, 0.125, 0.25):

| ΔE (eV) | Spin | From | To | r² along x, y, z (Å²) | f along x | f along y | f along z | Kind |
| --- | --- | --- | --- | --- | --- | --- | --- | --- |
| 1.185 | 1 | V1 (I p 73%, Ag d 13% and Mn d 12%) | C1 (I p 85%) | 0.0183, 0.0339, 0.5636 | 0.0057 | 0.0106 | 0.1754 | allowed |
| 1.307 | 1 | V2 (I p 74% and Ag d 19%) | C1 (I p 85%) | 0.1545, 0.0478, 0.2728 | 0.0530 | 0.0164 | 0.0936 | allowed |
| 1.310 | 2 | V1 (I p 79% and Ag d 18%) | C1 (I p 85%) | 0.0555, 0.0109, 0.0148 | 0.0191 | 0.0037 | 0.0051 | weak |
| 1.376 | 2 | V2 (I p 70% and Ag d 27%) | C1 (I p 85%) | 0.6518, 0.1490, 1.0703 | 0.2355 | 0.0538 | 0.3866 | allowed |
| 1.400 | 1 | V3 (I p 70% and Ag d 26%) | C1 (I p 85%) | 0.6895, 0.0273, 0.3097 | 0.2534 | 0.0100 | 0.1138 | allowed |
| 1.436 | 2 | V3 (I p 71% and Ag d 26%) | C1 (I p 85%) | 0.2159, 0.0676, 0.0438 | 0.0814 | 0.0255 | 0.0165 | allowed |
| 1.472 | 1 | V4 (I p 70%, Mn d 17% and Ag d 11%) | C1 (I p 85%) | 0.0167, 0.1396, 0.0470 | 0.0064 | 0.0539 | 0.0181 | allowed |
| 1.508 | 1 | V5 (I p 71%, Mn d 15% and Ag d 12%) | C1 (I p 85%) | 0.0149, 0.2417, 0.1298 | 0.0059 | 0.0957 | 0.0514 | allowed |
| 1.550 | 1 | V6 (I p 76% and Ag d 16%) | C1 (I p 85%) | 0.0103, 0.2112, 1.1944 | 0.0042 | 0.0859 | 0.4858 | allowed |
| 1.560 | 2 | V4 (I p 73% and Ag d 25%) | C1 (I p 85%) | 0.0807, 0.3711, 3.0080 | 0.0330 | 0.1520 | 1.2317 | allowed |
| 1.585 | 1 | V7 (I p 75% and Ag d 18%) | C1 (I p 85%) | 0.1243, 0.1142, 1.9194 | 0.0517 | 0.0475 | 0.7983 | allowed |
| 1.639 | 2 | V5 (I p 76% and Ag d 21%) | C1 (I p 85%) | 0.0634, 0.6448, 0.5294 | 0.0273 | 0.2773 | 0.2277 | allowed |

At (-0.25, 0, -0.5):

| ΔE (eV) | Spin | From | To | r² along x, y, z (Å²) | f along x | f along y | f along z | Kind |
| --- | --- | --- | --- | --- | --- | --- | --- | --- |
| 1.342 | 1 | V1 (I p 74%, Mn d 14% and Ag d 11%) | C1 (I p 89%) | 0.0000, 0.1277, 0.0000 | 0.0000 | 0.0450 | 0.0000 | weak |
| 1.371 | 1 | V1 (I p 74%, Mn d 14% and Ag d 11%) | C2 (I p 89%) | 0.0231, 0.0000, 0.2239 | 0.0083 | 0.0000 | 0.0806 | allowed |
| 1.562 | 1 | V2 (I p 71% and Ag d 19%) | C1 (I p 89%) | 0.0002, 0.0000, 0.0758 | 0.0001 | 0.0000 | 0.0311 | weak |
| 1.591 | 1 | V2 (I p 71% and Ag d 19%) | C2 (I p 89%) | 0.0000, 0.0545, 0.0000 | 0.0000 | 0.0228 | 0.0000 | weak |
| 1.626 | 2 | V1 (I p 72% and Ag d 24%) | C1 (I p 89%) | 0.0000, 0.4382, 0.0000 | 0.0000 | 0.1870 | 0.0000 | allowed |
| 1.656 | 2 | V1 (I p 72% and Ag d 24%) | C2 (I p 89%) | 0.0847, 0.0000, 1.2539 | 0.0368 | 0.0000 | 0.5451 | allowed |
| 1.683 | 1 | V3 (I p 69%, Ag d 19% and Mn d 10%) | C1 (I p 89%) | 0.0000, 0.2199, 0.0000 | 0.0000 | 0.0971 | 0.0000 | allowed |
| 1.703 | 1 | V4 (I p 70% and Mn d 21%) | C1 (I p 89%) | 0.0111, 0.0000, 0.7225 | 0.0050 | 0.0000 | 0.3229 | allowed |
| 1.712 | 1 | V3 (I p 69%, Ag d 19% and Mn d 10%) | C2 (I p 89%) | 0.0459, 0.0000, 0.8021 | 0.0206 | 0.0000 | 0.3603 | allowed |
| 1.718 | 2 | V2 (I p 69% and Ag d 27%) | C1 (I p 89%) | 0.0428, 0.0000, 1.1347 | 0.0193 | 0.0000 | 0.5116 | allowed |
| 1.732 | 1 | V4 (I p 70% and Mn d 21%) | C2 (I p 89%) | 0.0000, 0.2579, 0.0000 | 0.0000 | 0.1172 | 0.0000 | allowed |
| 1.748 | 2 | V2 (I p 69% and Ag d 27%) | C2 (I p 89%) | 0.0000, 0.4935, 0.0000 | 0.0000 | 0.2265 | 0.0000 | allowed |

At Γ:

| ΔE (eV) | Spin | From | To | r² along x, y, z (Å²) | f along x | f along y | f along z | Kind |
| --- | --- | --- | --- | --- | --- | --- | --- | --- |
| 1.020 | 1 | V1 (I p 75%, Mn d 13% and Ag d 10%) | C1 (I p 84%) | 0.0000, 0.0850, 0.0000 | 0.0000 | 0.0227 | 0.0000 | weak |
| 1.104 | 2 | V1 (I p 81% and Ag d 16%) | C1 (I p 84%) | 0.1420, 0.0000, 0.0629 | 0.0411 | 0.0000 | 0.0182 | weak |
| 1.119 | 1 | V2 (I p 79% and Ag d 18%) | C1 (I p 84%) | 0.0892, 0.0000, 0.0549 | 0.0262 | 0.0000 | 0.0161 | weak |
| 1.213 | 1 | V3 (I p 69% and Ag d 29%) | C1 (I p 84%) | 1.3008, 0.0000, 1.3836 | 0.4140 | 0.0000 | 0.4404 | allowed |
| 1.214 | 2 | V2 (I p 69% and Ag d 29%) | C1 (I p 84%) | 1.3149, 0.0000, 1.6727 | 0.4188 | 0.0000 | 0.5328 | allowed |
| 1.269 | 2 | V3 (I p 73% and Ag d 23%) | C1 (I p 84%) | 0.0000, 0.4088, 0.0000 | 0.0000 | 0.1362 | 0.0000 | allowed |
| 1.342 | 1 | V4 (I p 75% and Mn d 20%) | C1 (I p 84%) | 0.0021, 0.0000, 0.1473 | 0.0008 | 0.0000 | 0.0519 | allowed |
| 1.375 | 1 | V5 (I p 76% and Ag d 18%) | C1 (I p 84%) | 0.0000, 0.4694, 0.0000 | 0.0000 | 0.1694 | 0.0000 | allowed |
| 1.413 | 2 | V4 (I p 83% and Ag d 14%) | C1 (I p 84%) | 0.0000, 0.3261, 0.0000 | 0.0000 | 0.1210 | 0.0000 | allowed |
| 1.427 | 1 | V6 (I p 70% and Mn d 20%) | C1 (I p 84%) | 0.0569, 0.0000, 1.0990 | 0.0213 | 0.0000 | 0.4117 | allowed |
| 1.473 | 1 | V7 (I p 72% and Ag d 23%) | C1 (I p 84%) | 0.0000, 0.7445, 0.0000 | 0.0000 | 0.2878 | 0.0000 | allowed |
| 1.475 | 2 | V5 (I p 75% and Ag d 21%) | C1 (I p 84%) | 0.3732, 0.0000, 6.5643 | 0.1445 | 0.0000 | 2.5420 | allowed |

The lowest transition, at Γ, goes from I p 75%, Mn d 13% and Ag d 10% to I p 84%. It is weak, with f = 0.023 along y. The lowest allowed one at the points listed lies 0.165 eV higher, at (0.062, 0.125, 0.25).

#### The spectrum

These are rows of VASP's imaginary part, every 0.1 eV and then every 0.5, on the 8×4×2 mesh, from just under the gap, before any shift.

```
  frequency dependent IMAGINARY DIELECTRIC FUNCTION (independent particle, no local field effects) density-density
     E(ev)      X         Y         Z
    0.800000    0.000000    0.000000    0.000000
    0.900000    0.000002    0.000004    0.000051
    1.000000    0.000336    0.000619    0.006964
    1.100000    0.012000    0.019251    0.158305
    1.200000    0.114152    0.144942    0.788093
    1.300000    0.426313    0.431697    1.633418
    1.400000    0.860378    0.972934    3.449519
    1.500000    1.100779    1.974916    8.846579
    1.600000    1.488111    3.515385   19.363344
    1.700000    1.646692    4.196403   21.961343
    1.800000    1.345358    4.273236   17.340538
    1.900000    1.348206    4.671612   14.625818
    2.000000    1.292849    4.746470   11.167688
    2.100000    1.020648    4.127005    8.182752
    2.200000    0.880401    2.830543    7.950571
    2.300000    0.702171    1.782232    7.036677
    2.400000    0.621858    1.648110    5.886582
    2.500000    0.513115    1.554274    3.939369
    2.600000    0.424824    1.394499    2.888397
    2.700000    0.354646    1.067051    2.705733
    2.800000    0.244937    0.750973    1.991667
    2.900000    0.180881    0.594744    1.138132
    3.000000    0.162916    0.449285    0.848416
    3.100000    0.150074    0.354632    0.798715
    3.200000    0.156097    0.350212    0.816555
    3.300000    0.164052    0.315208    0.928983
    3.400000    0.155785    0.309500    0.847976
    3.500000    0.221028    0.482014    0.979792
    3.600000    0.339677    0.639089    1.259845
    3.700000    0.478055    0.795304    1.411467
    3.800000    0.827753    1.156009    1.704323
    3.900000    1.122476    1.600628    2.301105
    4.000000    1.509480    1.980172    2.875524
    4.100000    2.119080    2.354287    3.376892
    4.200000    2.554916    2.650654    3.327595
    4.300000    2.954720    2.664137    3.206855
    4.400000    3.388320    2.756014    3.497068
    4.500000    4.079524    2.996993    4.040960
    4.600000    4.744609    3.366803    4.203053
    4.700000    5.309385    3.834833    4.277427
    4.800000    5.724747    3.884962    4.143785
    4.900000    5.854072    3.823568    4.011277
    5.000000    5.704376    3.801629    3.891261
    5.100000    5.225597    3.708397    3.873132
    5.200000    4.784373    3.623677    3.934247
    5.300000    4.650773    4.209954    4.174219
    5.400000    4.665912    4.823416    4.509692
    5.500000    4.744481    5.015953    4.668781
    5.600000    5.042413    4.935084    4.827471
    5.700000    5.207231    4.599889    5.030791
    5.800000    5.264831    4.368529    5.256339
    5.900000    5.460545    4.697616    5.729085
    6.000000    5.764327    5.257763    6.237223
    6.100000    6.213580    5.616043    6.653285
    6.200000    6.461045    5.827227    6.522312
    6.300000    6.734739    6.042767    6.613827
    6.400000    6.613859    6.226580    6.654802
    6.500000    6.320376    6.698725    6.310462
    6.600000    6.432801    7.222377    6.113840
    6.700000    6.545007    7.480168    6.110109
    6.800000    6.355470    7.455659    6.145679
    6.900000    6.275217    7.407175    6.189192
    7.000000    6.331209    6.968359    5.988087
    7.100000    6.220858    6.710558    5.590673
    7.200000    6.007264    6.701172    5.540857
    7.300000    5.839780    6.769992    5.604615
    7.400000    5.855871    6.665493    5.799557
    7.500000    5.988574    6.482107    5.767659
    7.600000    5.879136    6.161877    5.550657
    7.700000    5.485671    5.888165    5.300708
    7.800000    5.426942    5.747456    5.035367
    7.900000    5.458338    5.503119    4.923209
    8.000000    5.191685    5.393667    4.719125
    8.100000    4.805844    5.253700    4.548957
    8.200000    4.597556    4.931240    4.511671
    8.300000    4.404626    4.637224    4.610953
    8.400000    4.307289    4.547714    4.558353
    8.500000    4.279023    4.412322    4.459543
    8.600000    4.302151    4.224482    4.277501
    8.700000    4.231239    4.163825    4.037760
    8.800000    4.220034    4.185904    4.013709
    8.900000    4.183956    4.101206    3.896918
    9.000000    4.106219    3.936228    3.698448
    9.100000    4.024023    3.804729    3.685037
    9.200000    3.935330    3.636180    3.601356
    9.300000    3.789429    3.488507    3.425902
    9.400000    3.577255    3.456143    3.256088
    9.500000    3.471399    3.384981    3.130310
    9.600000    3.407442    3.275854    3.117916
    9.700000    3.283538    3.241857    3.030766
    9.800000    3.273700    3.173548    2.917328
    9.900000    3.172793    3.102501    2.864600
   10.000000    3.101344    3.080813    2.814775
   10.100000    3.182042    3.036031    2.701748
   10.200000    3.152406    2.979054    2.622766
   10.300000    3.078007    2.839867    2.527769
   10.400000    2.973599    2.735052    2.533476
   10.500000    2.855581    2.677801    2.480241
   10.600000    2.827362    2.626177    2.389000
   10.700000    2.741810    2.555647    2.335535
   10.800000    2.689865    2.476362    2.309125
   10.900000    2.555493    2.404920    2.233220
   11.000000    2.470867    2.344913    2.157073
   11.500000    2.184592    1.948197    1.820522
   12.000000    1.701493    1.642571    1.481132
   12.500000    1.501618    1.401912    1.243568
   13.000000    1.325564    1.278019    1.045836
   13.500000    1.108804    1.102956    0.927199
   14.000000    0.973996    0.950171    0.822401
   14.500000    0.835093    0.808734    0.739575
   15.000000    0.771731    0.766789    0.735711
   15.500000    0.688528    0.682603    0.656296
   16.000000    0.630786    0.648426    0.555290
   16.500000    0.570424    0.603546    0.521710
   17.000000    0.494361    0.514079    0.481887
   17.500000    0.454834    0.460904    0.441834
   18.000000    0.412410    0.425802    0.401864
   18.500000    0.361866    0.378603    0.359746
   19.000000    0.337735    0.340978    0.329373
   19.500000    0.312743    0.320754    0.303332
   20.000000    0.290607    0.292968    0.287327
   20.500000    0.278840    0.287614    0.273933
   21.000000    0.303816    0.324308    0.280457
   21.500000    0.380978    0.356879    0.325499
   22.000000    0.379012    0.284565    0.363505
   22.500000    0.598685    0.555365    0.838275
   23.000000    0.562918    0.573128    0.593586
   23.500000    0.484623    0.668530    0.544174
   24.000000    0.361331    0.396002    0.340279
```

Every transition under 30 eV was moved up by the 0.520 eV that brings the gap to HSE06's, with its dipole kept, and ε₁ was found again. That takes the mean static permittivity from 6.72 to 5.98, with principal values from 4.45 to 8.24.

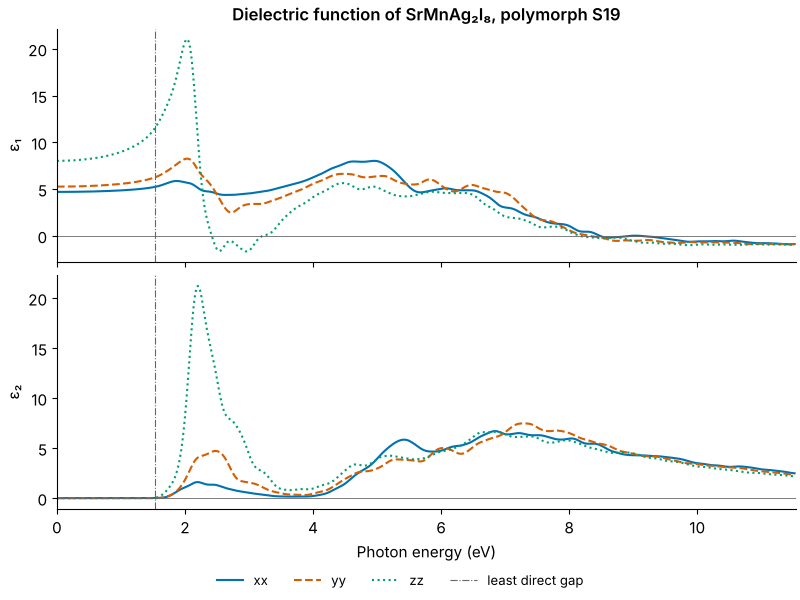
The real (top) and imaginary (bottom) diagonal parts of the dielectric tensor from independent transitions in r²SCAN+rVV10+U, moved up by 0.52 eV to HSE06's gap, smoothed by 0.05 eV.

The table gives the tensor that results, in the axes above, each value as a mean over 0.02 eV. The complex index is n + ik = √ε, the absorption coefficient is α = 4πk/λ, and the reflectance face on is |(√ε − 1)/(√ε + 1)|². In the table n, k and α are those of the mean of the tensor's diagonal, and R is the mean over its three principal polarisations.

| Energy (eV) | ε₁ xx | ε₁ yy | ε₁ zz | ε₁ xz | ε₂ xx | ε₂ yy | ε₂ zz | ε₂ xz | n | k | α (1/µm) | R (%) |
| --- | --- | --- | --- | --- | --- | --- | --- | --- | --- | --- | --- | --- |
| 0.0 | 4.69 | 5.25 | 8.01 | -0.91 | 0.00 | 0.00 | 0.00 | 0.00 | 2.446 | 0.000 | 0.00 | 17.2 |
| 0.5 | 4.72 | 5.32 | 8.21 | -0.96 | 0.00 | 0.00 | 0.00 | 0.00 | 2.466 | 0.000 | 0.00 | 17.4 |
| 0.6 | 4.74 | 5.35 | 8.31 | -0.98 | 0.00 | 0.00 | 0.00 | 0.00 | 2.476 | 0.000 | 0.00 | 17.5 |
| 0.7 | 4.76 | 5.38 | 8.42 | -1.00 | 0.00 | 0.00 | 0.00 | 0.00 | 2.488 | 0.000 | 0.00 | 17.7 |
| 0.8 | 4.78 | 5.43 | 8.57 | -1.04 | 0.00 | 0.00 | 0.00 | 0.00 | 2.502 | 0.000 | 0.00 | 17.9 |
| 0.9 | 4.81 | 5.48 | 8.74 | -1.08 | 0.00 | 0.00 | 0.00 | 0.00 | 2.519 | 0.000 | 0.00 | 18.1 |
| 1.0 | 4.85 | 5.55 | 8.96 | -1.13 | 0.00 | 0.00 | 0.00 | 0.00 | 2.540 | 0.000 | 0.00 | 18.3 |
| 1.1 | 4.89 | 5.62 | 9.22 | -1.19 | 0.00 | 0.00 | 0.00 | 0.00 | 2.565 | 0.000 | 0.00 | 18.6 |
| 1.2 | 4.94 | 5.72 | 9.54 | -1.27 | 0.00 | 0.00 | 0.00 | 0.00 | 2.595 | 0.000 | 0.00 | 19.0 |
| 1.3 | 5.00 | 5.83 | 9.95 | -1.36 | 0.00 | 0.00 | 0.00 | 0.00 | 2.632 | 0.000 | 0.00 | 19.4 |
| 1.4 | 5.08 | 5.97 | 10.47 | -1.49 | 0.00 | 0.00 | 0.00 | 0.00 | 2.678 | 0.000 | 0.00 | 19.9 |
| 1.5 | 5.18 | 6.16 | 11.18 | -1.66 | 0.00 | 0.00 | 0.00 | 0.00 | 2.740 | 0.000 | 0.00 | 20.6 |
| 1.6 | 5.33 | 6.43 | 12.24 | -1.93 | 0.01 | 0.01 | 0.10 | -0.02 | 2.828 | 0.007 | 0.12 | 21.5 |
| 1.7 | 5.56 | 6.81 | 13.63 | -2.31 | 0.08 | 0.10 | 0.62 | -0.15 | 2.945 | 0.045 | 0.78 | 22.7 |
| 1.8 | 5.82 | 7.28 | 15.25 | -2.75 | 0.34 | 0.35 | 1.42 | -0.46 | 3.076 | 0.114 | 2.08 | 24.0 |
| 1.9 | 5.88 | 7.82 | 17.87 | -3.23 | 0.78 | 0.84 | 2.96 | -0.99 | 3.252 | 0.235 | 4.53 | 25.6 |
| 2.0 | 5.70 | 8.26 | 21.20 | -3.74 | 1.07 | 1.75 | 7.40 | -1.92 | 3.459 | 0.493 | 9.99 | 27.4 |
| 2.1 | 5.61 | 8.21 | 20.48 | -3.72 | 1.39 | 3.17 | 17.14 | -3.96 | 3.533 | 1.023 | 21.78 | 29.4 |
| 2.2 | 5.10 | 7.02 | 10.06 | -1.32 | 1.68 | 4.18 | 22.44 | -5.35 | 3.113 | 1.515 | 33.79 | 30.2 |
| 2.3 | 4.74 | 6.17 | 2.65 | 0.38 | 1.40 | 4.25 | 18.40 | -4.29 | 2.619 | 1.530 | 35.66 | 29.6 |
| 2.4 | 4.74 | 5.52 | 0.47 | 0.69 | 1.33 | 4.60 | 15.04 | -3.71 | 2.391 | 1.462 | 35.56 | 29.1 |
| 2.5 | 4.48 | 4.39 | -1.85 | 1.50 | 1.33 | 4.78 | 11.99 | -3.31 | 2.099 | 1.437 | 36.42 | 29.2 |
| 2.6 | 4.35 | 3.18 | -1.30 | 1.70 | 1.05 | 4.32 | 8.49 | -2.37 | 1.890 | 1.223 | 32.22 | 26.9 |
| 2.7 | 4.37 | 2.34 | -0.34 | 1.60 | 0.91 | 3.12 | 7.93 | -2.02 | 1.822 | 1.093 | 29.92 | 24.0 |
| 2.8 | 4.38 | 2.72 | -1.01 | 1.75 | 0.74 | 1.89 | 7.32 | -1.64 | 1.720 | 0.964 | 27.34 | 22.6 |
| 2.9 | 4.47 | 3.25 | -1.54 | 1.69 | 0.64 | 1.65 | 6.17 | -1.23 | 1.667 | 0.846 | 24.86 | 22.8 |
| 3.0 | 4.51 | 3.39 | -1.80 | 1.59 | 0.54 | 1.57 | 4.32 | -0.86 | 1.579 | 0.679 | 20.63 | 22.9 |
| 3.1 | 4.62 | 3.41 | -0.66 | 1.30 | 0.43 | 1.43 | 2.95 | -0.66 | 1.641 | 0.488 | 15.33 | 19.4 |
| 3.2 | 4.71 | 3.38 | 0.02 | 1.22 | 0.37 | 1.14 | 2.74 | -0.67 | 1.696 | 0.418 | 13.57 | 17.0 |
| 3.3 | 4.81 | 3.58 | 0.09 | 1.26 | 0.27 | 0.80 | 2.18 | -0.51 | 1.711 | 0.316 | 10.58 | 16.3 |
| 3.4 | 4.99 | 3.85 | 0.64 | 1.12 | 0.19 | 0.62 | 1.27 | -0.26 | 1.788 | 0.194 | 6.69 | 12.8 |
| 3.5 | 5.17 | 4.07 | 1.56 | 0.88 | 0.17 | 0.48 | 0.87 | -0.17 | 1.902 | 0.133 | 4.74 | 10.3 |
| 3.6 | 5.34 | 4.36 | 2.23 | 0.74 | 0.15 | 0.36 | 0.81 | -0.20 | 1.998 | 0.110 | 4.01 | 11.2 |
| 3.7 | 5.53 | 4.64 | 2.83 | 0.63 | 0.15 | 0.35 | 0.79 | -0.22 | 2.084 | 0.103 | 3.88 | 12.4 |
| 3.8 | 5.72 | 4.89 | 3.25 | 0.58 | 0.17 | 0.32 | 0.93 | -0.28 | 2.151 | 0.110 | 4.24 | 13.5 |
| 3.9 | 5.94 | 5.21 | 3.59 | 0.57 | 0.15 | 0.30 | 0.87 | -0.26 | 2.219 | 0.099 | 3.93 | 14.4 |
| 4.0 | 6.24 | 5.58 | 4.15 | 0.49 | 0.20 | 0.43 | 0.93 | -0.28 | 2.310 | 0.113 | 4.57 | 15.7 |
| 4.1 | 6.53 | 5.80 | 4.54 | 0.46 | 0.31 | 0.62 | 1.22 | -0.32 | 2.376 | 0.151 | 6.28 | 16.8 |
| 4.2 | 6.87 | 6.12 | 4.81 | 0.42 | 0.44 | 0.74 | 1.38 | -0.36 | 2.442 | 0.174 | 7.42 | 17.8 |
| 4.3 | 7.24 | 6.44 | 5.29 | 0.41 | 0.75 | 1.08 | 1.61 | -0.44 | 2.525 | 0.227 | 9.89 | 19.1 |
| 4.4 | 7.45 | 6.62 | 5.61 | 0.44 | 1.08 | 1.52 | 2.18 | -0.54 | 2.580 | 0.309 | 13.77 | 20.3 |
| 4.5 | 7.76 | 6.61 | 5.65 | 0.54 | 1.41 | 1.92 | 2.76 | -0.67 | 2.612 | 0.388 | 17.72 | 21.1 |
| 4.6 | 7.97 | 6.59 | 5.40 | 0.84 | 2.00 | 2.27 | 3.32 | -0.72 | 2.625 | 0.482 | 22.46 | 21.9 |
| 4.7 | 7.92 | 6.41 | 4.94 | 1.13 | 2.50 | 2.61 | 3.39 | -0.40 | 2.592 | 0.546 | 26.01 | 21.8 |
| 4.8 | 7.90 | 6.21 | 4.98 | 0.95 | 2.87 | 2.67 | 3.20 | -0.03 | 2.584 | 0.564 | 27.42 | 21.5 |
| 4.9 | 7.99 | 6.28 | 5.26 | 0.75 | 3.27 | 2.72 | 3.41 | -0.08 | 2.621 | 0.598 | 29.69 | 22.2 |
| 5.0 | 8.03 | 6.36 | 5.22 | 0.81 | 3.94 | 2.95 | 3.95 | -0.06 | 2.647 | 0.682 | 34.57 | 23.2 |
| 5.1 | 7.73 | 6.43 | 4.83 | 0.69 | 4.63 | 3.27 | 4.20 | 0.06 | 2.630 | 0.767 | 39.64 | 23.7 |
| 5.2 | 7.29 | 6.23 | 4.54 | 0.65 | 5.18 | 3.77 | 4.27 | -0.04 | 2.596 | 0.849 | 44.73 | 24.0 |
| 5.3 | 6.70 | 5.80 | 4.26 | 0.67 | 5.64 | 3.89 | 4.16 | -0.01 | 2.530 | 0.902 | 48.43 | 23.7 |
| 5.4 | 5.97 | 5.60 | 4.23 | 0.74 | 5.88 | 3.84 | 4.04 | -0.05 | 2.475 | 0.927 | 50.71 | 23.4 |
| 5.5 | 5.19 | 5.50 | 4.18 | 0.89 | 5.77 | 3.80 | 3.93 | 0.16 | 2.414 | 0.933 | 51.98 | 22.9 |
| 5.6 | 4.70 | 5.45 | 4.35 | 0.68 | 5.34 | 3.74 | 3.86 | 0.40 | 2.378 | 0.907 | 51.45 | 22.3 |
| 5.7 | 4.61 | 5.68 | 4.50 | 0.45 | 4.86 | 3.61 | 3.93 | 0.38 | 2.383 | 0.866 | 50.06 | 21.9 |
| 5.8 | 4.78 | 6.09 | 4.68 | 0.31 | 4.65 | 4.06 | 4.12 | 0.26 | 2.440 | 0.876 | 51.52 | 22.6 |
| 5.9 | 4.89 | 5.91 | 4.72 | 0.34 | 4.64 | 4.74 | 4.44 | 0.13 | 2.460 | 0.936 | 55.98 | 23.4 |
| 6.0 | 5.04 | 5.36 | 4.58 | 0.39 | 4.72 | 5.04 | 4.65 | 0.12 | 2.442 | 0.984 | 59.84 | 23.8 |
| 6.1 | 5.09 | 4.92 | 4.59 | 0.40 | 4.99 | 4.97 | 4.78 | 0.11 | 2.427 | 1.012 | 62.57 | 24.0 |
| 6.2 | 4.91 | 4.67 | 4.53 | 0.46 | 5.20 | 4.68 | 5.01 | 0.06 | 2.402 | 1.033 | 64.92 | 24.0 |
| 6.3 | 4.86 | 4.92 | 4.59 | 0.61 | 5.22 | 4.37 | 5.19 | 0.23 | 2.414 | 1.020 | 65.14 | 24.0 |
| 6.4 | 4.86 | 5.36 | 4.57 | 0.45 | 5.42 | 4.58 | 5.62 | 0.44 | 2.459 | 1.059 | 68.68 | 24.9 |
| 6.5 | 4.88 | 5.47 | 4.41 | 0.25 | 5.69 | 5.14 | 6.11 | 0.44 | 2.491 | 1.133 | 74.67 | 26.1 |
| 6.6 | 4.66 | 5.21 | 3.84 | 0.11 | 6.13 | 5.57 | 6.61 | 0.33 | 2.469 | 1.236 | 82.67 | 27.3 |
| 6.7 | 4.33 | 5.01 | 3.24 | 0.09 | 6.40 | 5.78 | 6.57 | 0.19 | 2.421 | 1.291 | 87.67 | 27.8 |
| 6.8 | 3.90 | 4.80 | 2.96 | 0.12 | 6.71 | 6.03 | 6.59 | 0.12 | 2.388 | 1.349 | 92.98 | 28.4 |
| 6.9 | 3.23 | 4.66 | 2.44 | 0.15 | 6.68 | 6.16 | 6.68 | 0.01 | 2.324 | 1.400 | 97.89 | 28.8 |
| 7.0 | 3.00 | 4.63 | 2.01 | 0.33 | 6.35 | 6.57 | 6.37 | 0.03 | 2.281 | 1.410 | 100.00 | 28.8 |
| 7.1 | 2.96 | 4.25 | 1.91 | 0.34 | 6.39 | 7.12 | 6.13 | 0.11 | 2.265 | 1.445 | 104.00 | 29.2 |
| 7.2 | 2.64 | 3.58 | 1.88 | 0.39 | 6.54 | 7.47 | 6.09 | 0.16 | 2.227 | 1.504 | 109.74 | 29.8 |
| 7.3 | 2.26 | 2.94 | 1.68 | 0.33 | 6.42 | 7.47 | 6.17 | 0.28 | 2.163 | 1.545 | 114.31 | 30.2 |
| 7.4 | 2.10 | 2.33 | 1.42 | 0.27 | 6.27 | 7.45 | 6.18 | 0.22 | 2.106 | 1.575 | 118.16 | 30.6 |
| 7.5 | 1.94 | 1.79 | 0.99 | 0.36 | 6.31 | 7.06 | 6.07 | 0.28 | 2.029 | 1.596 | 121.35 | 30.9 |
| 7.6 | 1.59 | 1.66 | 0.85 | 0.26 | 6.26 | 6.74 | 5.64 | 0.39 | 1.965 | 1.581 | 121.77 | 30.5 |
| 7.7 | 1.37 | 1.60 | 0.99 | 0.17 | 6.04 | 6.67 | 5.52 | 0.38 | 1.941 | 1.565 | 122.17 | 30.1 |
| 7.8 | 1.28 | 1.33 | 0.98 | 0.13 | 5.87 | 6.78 | 5.60 | 0.33 | 1.923 | 1.582 | 125.03 | 30.3 |
| 7.9 | 1.25 | 0.93 | 0.84 | 0.16 | 5.84 | 6.68 | 5.77 | 0.40 | 1.895 | 1.608 | 128.79 | 30.9 |
| 8.0 | 1.09 | 0.59 | 0.42 | -0.03 | 5.97 | 6.52 | 5.80 | 0.46 | 1.849 | 1.649 | 133.70 | 31.7 |
| 8.1 | 0.63 | 0.26 | 0.14 | -0.13 | 5.94 | 6.23 | 5.58 | 0.28 | 1.771 | 1.671 | 137.16 | 32.3 |
| 8.2 | 0.39 | 0.15 | -0.09 | -0.05 | 5.54 | 5.93 | 5.36 | 0.22 | 1.698 | 1.652 | 137.34 | 32.1 |
| 8.3 | 0.47 | 0.02 | -0.16 | -0.09 | 5.41 | 5.79 | 5.07 | 0.25 | 1.664 | 1.630 | 137.10 | 31.8 |
| 8.4 | 0.26 | -0.12 | -0.20 | -0.16 | 5.48 | 5.54 | 4.95 | 0.16 | 1.629 | 1.635 | 139.17 | 32.0 |
| 8.5 | -0.10 | -0.18 | -0.29 | -0.13 | 5.27 | 5.41 | 4.76 | 0.06 | 1.575 | 1.634 | 140.77 | 32.3 |
| 8.6 | -0.23 | -0.38 | -0.27 | -0.06 | 4.87 | 5.29 | 4.58 | -0.01 | 1.522 | 1.615 | 140.73 | 32.1 |
| 8.7 | -0.16 | -0.57 | -0.18 | 0.03 | 4.62 | 4.99 | 4.50 | -0.03 | 1.485 | 1.584 | 139.64 | 31.6 |
| 8.8 | -0.13 | -0.54 | -0.18 | 0.10 | 4.44 | 4.68 | 4.59 | 0.04 | 1.466 | 1.560 | 139.16 | 31.1 |
| 8.9 | -0.04 | -0.48 | -0.41 | 0.07 | 4.32 | 4.57 | 4.59 | 0.09 | 1.448 | 1.552 | 139.97 | 31.0 |
| 9.0 | 0.01 | -0.54 | -0.55 | 0.04 | 4.28 | 4.44 | 4.47 | 0.10 | 1.423 | 1.545 | 140.91 | 31.1 |
| 9.1 | 0.00 | -0.53 | -0.72 | 0.03 | 4.30 | 4.25 | 4.33 | 0.06 | 1.396 | 1.538 | 141.89 | 31.2 |
| 9.2 | -0.09 | -0.45 | -0.77 | 0.06 | 4.25 | 4.17 | 4.08 | 0.05 | 1.370 | 1.521 | 141.82 | 31.0 |
| 9.3 | -0.11 | -0.48 | -0.71 | 0.10 | 4.21 | 4.19 | 4.00 | 0.05 | 1.364 | 1.515 | 142.82 | 30.9 |
| 9.4 | -0.21 | -0.62 | -0.84 | 0.13 | 4.19 | 4.13 | 3.94 | 0.10 | 1.335 | 1.530 | 145.78 | 31.6 |
| 9.5 | -0.30 | -0.71 | -0.87 | 0.10 | 4.11 | 3.97 | 3.73 | 0.14 | 1.296 | 1.518 | 146.17 | 31.7 |
| 9.6 | -0.39 | -0.74 | -0.82 | 0.08 | 4.04 | 3.83 | 3.68 | 0.14 | 1.275 | 1.510 | 146.90 | 31.7 |
| 9.7 | -0.49 | -0.78 | -0.93 | 0.08 | 3.96 | 3.67 | 3.63 | 0.15 | 1.243 | 1.508 | 148.30 | 32.1 |
| 9.8 | -0.62 | -0.74 | -1.01 | 0.07 | 3.83 | 3.50 | 3.46 | 0.15 | 1.204 | 1.495 | 148.54 | 32.2 |
| 9.9 | -0.66 | -0.66 | -1.02 | 0.08 | 3.61 | 3.46 | 3.29 | 0.16 | 1.175 | 1.470 | 147.47 | 31.9 |
| 10.0 | -0.60 | -0.72 | -0.95 | 0.09 | 3.49 | 3.42 | 3.14 | 0.21 | 1.157 | 1.448 | 146.72 | 31.6 |
| 10.1 | -0.61 | -0.72 | -0.91 | 0.03 | 3.43 | 3.29 | 3.13 | 0.29 | 1.144 | 1.434 | 146.80 | 31.3 |
| 10.2 | -0.60 | -0.69 | -0.97 | -0.09 | 3.30 | 3.25 | 3.05 | 0.25 | 1.125 | 1.421 | 146.93 | 31.2 |
| 10.3 | -0.56 | -0.72 | -0.96 | -0.10 | 3.28 | 3.19 | 2.93 | 0.18 | 1.112 | 1.408 | 147.02 | 31.0 |
| 10.4 | -0.62 | -0.72 | -0.93 | -0.13 | 3.20 | 3.11 | 2.87 | 0.17 | 1.095 | 1.398 | 147.31 | 31.0 |
| 10.5 | -0.54 | -0.72 | -0.95 | -0.16 | 3.10 | 3.09 | 2.83 | 0.09 | 1.086 | 1.385 | 147.40 | 30.8 |
| 10.6 | -0.52 | -0.76 | -0.98 | -0.11 | 3.17 | 3.04 | 2.73 | 0.05 | 1.076 | 1.383 | 148.60 | 31.0 |
| 10.7 | -0.63 | -0.83 | -0.97 | -0.10 | 3.17 | 3.00 | 2.64 | 0.04 | 1.057 | 1.388 | 150.56 | 31.5 |
| 10.8 | -0.71 | -0.89 | -0.94 | -0.07 | 3.09 | 2.87 | 2.54 | 0.01 | 1.028 | 1.379 | 150.94 | 31.8 |
| 10.9 | -0.79 | -0.88 | -0.90 | -0.05 | 3.00 | 2.76 | 2.53 | 0.03 | 1.009 | 1.369 | 151.29 | 31.8 |
| 11.0 | -0.80 | -0.86 | -0.94 | -0.05 | 2.87 | 2.68 | 2.49 | 0.01 | 0.988 | 1.357 | 151.24 | 31.8 |
| 11.1 | -0.79 | -0.87 | -0.95 | -0.02 | 2.83 | 2.64 | 2.40 | 0.02 | 0.974 | 1.348 | 151.65 | 31.9 |
| 11.2 | -0.84 | -0.89 | -0.93 | -0.02 | 2.76 | 2.57 | 2.34 | 0.03 | 0.954 | 1.340 | 152.14 | 32.1 |
| 11.3 | -0.86 | -0.90 | -0.93 | -0.03 | 2.70 | 2.49 | 2.32 | 0.02 | 0.939 | 1.334 | 152.77 | 32.3 |
| 11.4 | -0.93 | -0.90 | -0.98 | -0.01 | 2.59 | 2.42 | 2.25 | 0.01 | 0.910 | 1.329 | 153.52 | 32.8 |
| 11.5 | -0.89 | -0.91 | -0.97 | 0.00 | 2.48 | 2.36 | 2.17 | 0.02 | 0.891 | 1.311 | 152.81 | 32.8 |
| 12.0 | -0.99 | -0.91 | -0.97 | -0.02 | 2.20 | 1.96 | 1.84 | 0.05 | 0.794 | 1.260 | 153.29 | 34.0 |
| 12.5 | -0.86 | -0.84 | -0.88 | -0.02 | 1.71 | 1.66 | 1.50 | 0.03 | 0.698 | 1.161 | 147.10 | 34.1 |
| 13.0 | -0.70 | -0.68 | -0.74 | -0.03 | 1.51 | 1.41 | 1.25 | 0.05 | 0.653 | 1.064 | 140.20 | 32.6 |
| 13.5 | -0.61 | -0.59 | -0.61 | -0.02 | 1.32 | 1.29 | 1.05 | 0.02 | 0.617 | 0.990 | 135.50 | 31.6 |
| 14.0 | -0.57 | -0.51 | -0.46 | -0.01 | 1.12 | 1.11 | 0.93 | 0.00 | 0.574 | 0.917 | 130.15 | 30.8 |
| 14.5 | -0.46 | -0.44 | -0.34 | -0.02 | 0.98 | 0.96 | 0.83 | 0.04 | 0.547 | 0.843 | 123.94 | 29.5 |
| 15.0 | -0.31 | -0.26 | -0.15 | -0.04 | 0.83 | 0.81 | 0.74 | 0.02 | 0.542 | 0.733 | 111.41 | 25.5 |
| 15.5 | -0.24 | -0.25 | -0.21 | 0.01 | 0.77 | 0.77 | 0.73 | 0.00 | 0.529 | 0.716 | 112.41 | 25.8 |
| 16.0 | -0.18 | -0.14 | -0.20 | 0.01 | 0.69 | 0.69 | 0.67 | 0.01 | 0.516 | 0.662 | 107.42 | 24.6 |
| 16.5 | -0.09 | -0.07 | -0.06 | -0.01 | 0.63 | 0.65 | 0.56 | 0.01 | 0.522 | 0.587 | 98.21 | 21.6 |
| 17.0 | -0.05 | -0.04 | 0.01 | 0.00 | 0.57 | 0.61 | 0.52 | 0.01 | 0.522 | 0.544 | 93.71 | 20.0 |
| 17.5 | 0.01 | 0.03 | 0.08 | -0.01 | 0.50 | 0.52 | 0.48 | 0.01 | 0.519 | 0.481 | 85.26 | 18.2 |
| 18.0 | 0.08 | 0.10 | 0.13 | -0.01 | 0.46 | 0.46 | 0.44 | -0.01 | 0.533 | 0.426 | 77.63 | 15.8 |
| 18.5 | 0.14 | 0.15 | 0.16 | -0.01 | 0.41 | 0.43 | 0.40 | 0.00 | 0.542 | 0.382 | 71.71 | 14.1 |
| 19.0 | 0.20 | 0.20 | 0.21 | 0.00 | 0.36 | 0.38 | 0.36 | 0.00 | 0.561 | 0.328 | 63.22 | 11.8 |
| 19.5 | 0.26 | 0.26 | 0.27 | -0.01 | 0.34 | 0.34 | 0.33 | 0.00 | 0.590 | 0.286 | 56.59 | 9.6 |
| 20.0 | 0.32 | 0.32 | 0.33 | -0.01 | 0.31 | 0.32 | 0.30 | 0.00 | 0.623 | 0.251 | 50.91 | 7.6 |
| 20.5 | 0.38 | 0.38 | 0.40 | 0.00 | 0.29 | 0.29 | 0.29 | -0.01 | 0.658 | 0.221 | 45.96 | 5.9 |
| 21.0 | 0.46 | 0.45 | 0.47 | 0.00 | 0.28 | 0.29 | 0.27 | 0.00 | 0.706 | 0.198 | 42.15 | 4.3 |
| 21.5 | 0.56 | 0.56 | 0.55 | 0.00 | 0.30 | 0.32 | 0.28 | 0.00 | 0.770 | 0.195 | 42.55 | 2.9 |
| 22.0 | 0.53 | 0.49 | 0.58 | 0.00 | 0.39 | 0.36 | 0.32 | 0.00 | 0.766 | 0.232 | 51.79 | 3.5 |
| 22.5 | 0.65 | 0.54 | 0.79 | 0.01 | 0.37 | 0.29 | 0.35 | -0.01 | 0.836 | 0.200 | 45.60 | 2.1 |
| 23.0 | 0.61 | 0.71 | 0.80 | 0.04 | 0.59 | 0.55 | 0.81 | 0.01 | 0.912 | 0.356 | 82.98 | 3.7 |
| 23.5 | 0.33 | 0.43 | 0.23 | -0.04 | 0.57 | 0.58 | 0.61 | -0.02 | 0.710 | 0.415 | 98.75 | 8.4 |
| 24.0 | 0.27 | 0.39 | 0.21 | -0.02 | 0.49 | 0.65 | 0.55 | -0.01 | 0.681 | 0.414 | 100.81 | 9.4 |
| 24.5 | 0.29 | 0.24 | 0.24 | 0.00 | 0.37 | 0.40 | 0.34 | -0.01 | 0.593 | 0.313 | 77.78 | 10.0 |
| 25.0 | 0.33 | 0.32 | 0.30 | 0.00 | 0.30 | 0.30 | 0.26 | -0.01 | 0.612 | 0.234 | 59.36 | 7.8 |

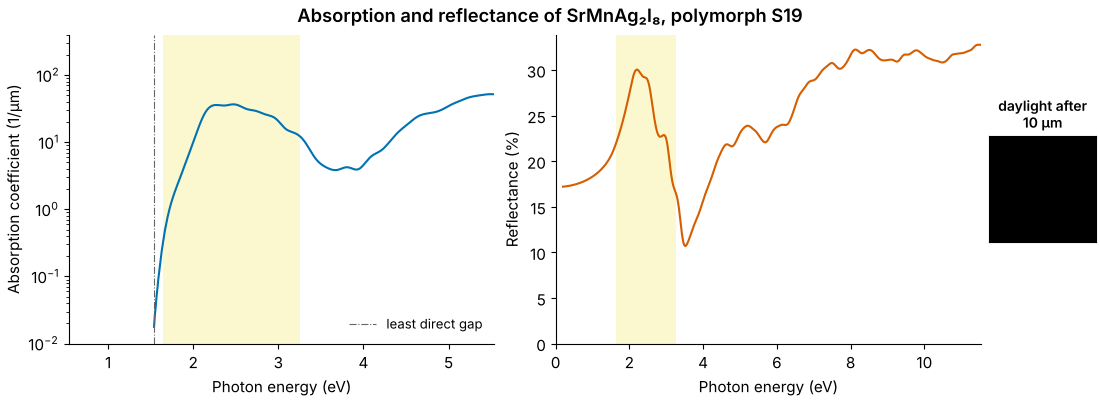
The absorption coefficient of the mean permittivity (left), and the reflectance face on as a mean over polarisations, smoothed by 0.05 eV (middle), moved up by 0.52 eV to HSE06's gap. Yellow marks the visible range. The square is the colour of daylight after 10 µm of the crystal, with no loss to reflection.

Daylight that has passed 10 µm of the crystal has the CIELAB coordinates L* 0, a* 0, b* 0, which is black. With no shift it has L* 0, a* 0, b* 0, which is black. Daylight and the eye are the CIE's standards, D65 and the observer of 1931.

These are the most prominent peaks of the mean ε₂ between bands below 12 eV, after smoothing by 0.1 eV. The shares are those of the transitions within 0.25 eV of each, by the shells on which they start and end.

| Energy (eV) | ε₂ | Largest shares |
| --- | --- | --- |
| 2.24 | 8.17 | I p → I p 64% and Ag d → I p 19% |
| 7.26 | 6.66 | I p → Sr d 28%, I p → I d 12% and I p → I p 11% |

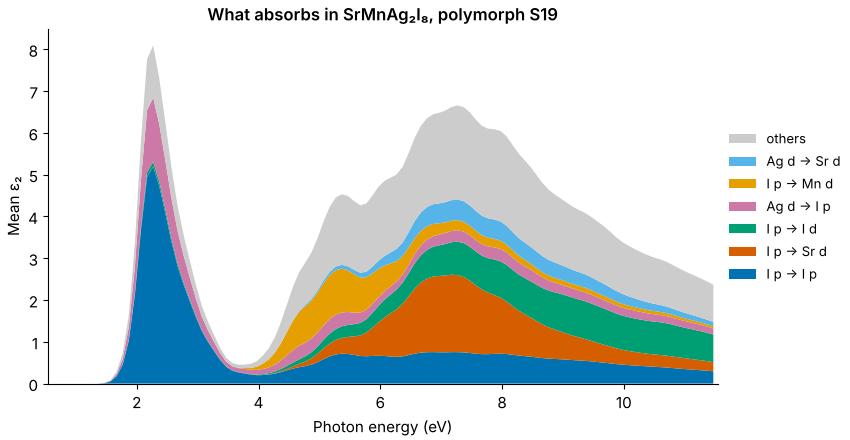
The mean ε₂, moved up by 0.52 eV to HSE06's gap, smoothed by 0.1 eV and split by the shells on which its transitions start and end. The shares are those at the coarser mesh's points, by the states' weights in the atoms' spheres.

#### Energy loss and films

A fast electron loses energy in proportion to −Im(1/ε), which peaks at a plasmon, where ε₁ passes through zero. A peak at which ε₁ stays far from zero comes from transitions between bands, and the main plasmon can lie above the range shown. Local fields, which are left out, move such peaks, and transitions above 30 eV count here only by their static part.

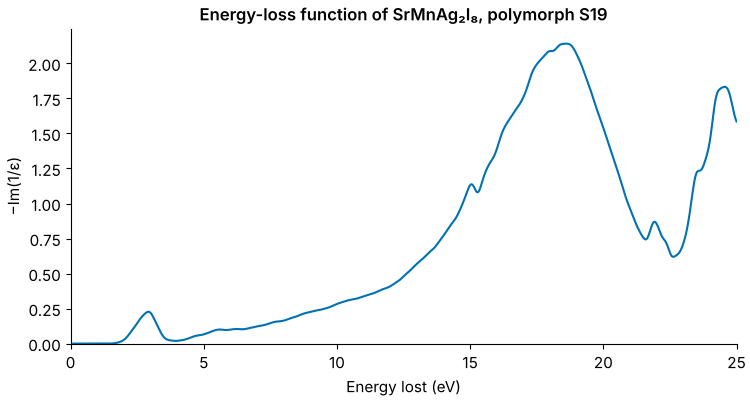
The loss function of the mean permittivity, as fast electrons would see it at small angles, moved up by 0.52 eV to HSE06's gap, smoothed by 0.1 eV.

| Peak (eV) | −Im(1/ε) | ε₁ there | ε₂ there |
| --- | --- | --- | --- |
| 18.60 | 2.14 | 0.16 | 0.41 |
| 24.56 | 1.83 | 0.26 | 0.36 |

A free-standing film of thickness d passes the share |(1 − r²) e^(iδ) / (1 − r² e^(2iδ))|² of the light, with r = (√ε − 1)/(√ε + 1) and δ = 2π √ε d/λ. The table gives it in %, for the mean permittivity.

| Wavelength (nm) | 50 nm | 200 nm | 1000 nm |
| --- | --- | --- | --- |
| 193 | 2.0 | 0.0 | 0.0 |
| 248 | 11.9 | 0.1 | 0.0 |
| 355 | 56.2 | 32.4 | 0.7 |
| 405 | 36.7 | 3.2 | 0.0 |
| 486 | 13.3 | 0.1 | 0.0 |
| 589 | 13.2 | 0.5 | 0.0 |
| 656 | 28.0 | 29.1 | 0.8 |
| 1064 | 63.5 | 99.0 | 81.3 |
| 1550 | 79.3 | 52.9 | 67.7 |
| 2500 | 91.0 | 51.3 | 99.2 |

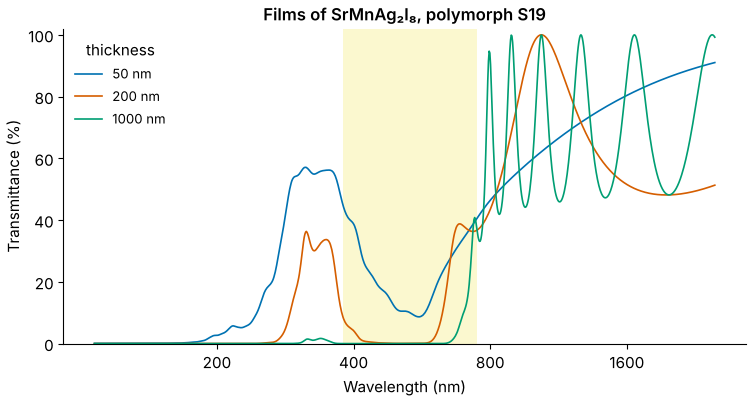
The transmittance of free-standing films of fine grains, with their interference fringes, moved up by 0.52 eV to HSE06's gap. Yellow marks the visible range.

#### Refractive index

Under the gap the principal indices are the roots of the tensor's eigenvalues, and the birefringence is the greatest less the least. The lattice's part, which lowers the index in the infrared, is left out.

| Wavelength (nm) | Least | Middle | Greatest | Mean | Birefringence |
| --- | --- | --- | --- | --- | --- |
| 1064 | 2.145 | 2.384 | 3.121 | 2.550 | 0.976 |
| 1550 | 2.125 | 2.330 | 2.972 | 2.476 | 0.847 |
| 2500 | 2.116 | 2.305 | 2.907 | 2.443 | 0.791 |
| 5000 | 2.112 | 2.295 | 2.879 | 2.429 | 0.768 |

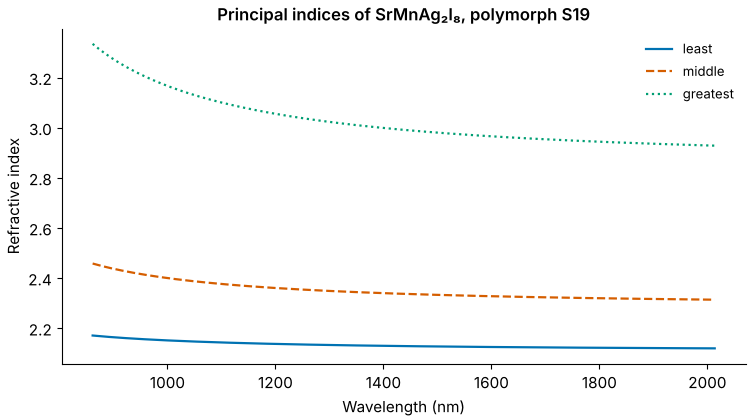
The three principal refractive indices where the crystal doesn't absorb by direct transitions, moved up by 0.52 eV to HSE06's gap. The lattice's part is left out.

Up to 1.15 eV the mean permittivity fits Sellmeier's form n² = 3.8633 + 2.1188 λ²/(λ² − 0.27860), with λ in µm, and misses by 2.2e-04 as a root mean square. From it come the group index, n − λ dn/dλ, and the dispersion of the group velocity, λ³/(2πc²) d²n/dλ². The lattice's part, which turns the dispersion negative in the infrared, is left out.

| Wavelength (nm) | Index | Group index | Dispersion (fs²/mm) |
| --- | --- | --- | --- |
| 1550 | 2.502 | 2.628 | 1198 |
| 2500 | 2.466 | 2.508 | 589 |

#### As a solar absorber

A film of thickness d with a mirror behind it absorbs the share 1 − exp(−2αd) of each energy in the standard spectrum AM1.5G (ASTM G173, 1000 W/m²), which gives its short-circuit current J. Its dark current is taken as the emission of a perfect absorber with its gap of 1.4629 eV, without spin–orbit coupling, at 300 K: J₀ = 2πq (kT)³ (x² + 2x + 2) exp(−x)/(h³c²) = 2.41e-19 mA/cm², with q the electron's charge and x the gap over kT. So a weak edge lowers the current, and isn't allowed to raise the open-circuit voltage, V = kT ln(J/J₀ + 1)/q. The efficiency is the greatest power on the diode's curve, J × V × the fill factor, over the sunlight's. All the sunlight above the gap would give 30.3 mA/cm² and 32.6%, which is Shockley and Queisser's limit. Defects, reflection and transport are left out.

| Thickness (nm) | J (mA/cm²) | Share of the light above the gap (%) | V (V) | Fill factor | Efficiency (%) |
| --- | --- | --- | --- | --- | --- |
| 50 | 15.28 | 50 | 1.179 | 0.896 | 16.1 |
| 100 | 18.00 | 59 | 1.183 | 0.896 | 19.1 |
| 200 | 20.20 | 67 | 1.186 | 0.897 | 21.5 |
| 500 | 22.61 | 75 | 1.189 | 0.897 | 24.1 |
| 1000 | 24.00 | 79 | 1.190 | 0.897 | 25.6 |
| 2000 | 25.07 | 83 | 1.192 | 0.897 | 26.8 |
| 5000 | 26.15 | 86 | 1.193 | 0.897 | 28.0 |

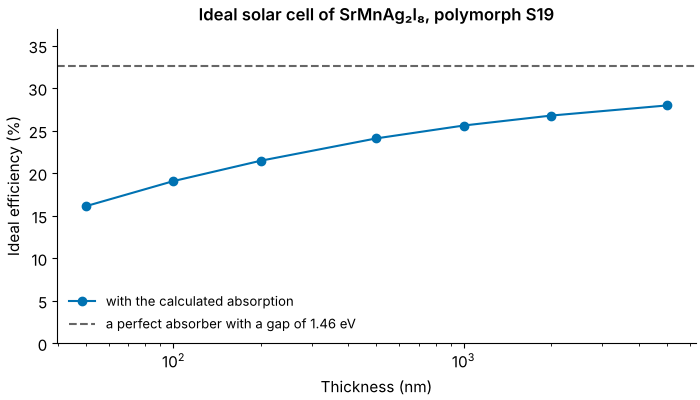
An ideal solar cell's efficiency against the film's thickness, with two passes of the light and a perfect absorber's dark current.

#### Error bars

Each value was found again from the coarser mesh's spectrum, and with the gap raised by its own error bar. Its error bar is the root of the sum of the two changes' squares. That covers the sampling of the Brillouin zone alone, and not along a₃, where both meshes have the same count. The last column has each value with r²SCAN+rVV10+U's own gap, and so shows how much it hangs on the functional. Neither covers excitons, local fields or the lattice's motion.

|  | Finer mesh | Coarser mesh | Gap raised by its error bar | ± | With no shift |
| --- | --- | --- | --- | --- | --- |
| Mean electronic permittivity after the shift | 5.982 | 5.976 | 5.976 | 0.008 | 6.725 |
| Least principal permittivity | 4.453 | 4.444 | 4.451 | 0.010 | 4.748 |
| Greatest principal permittivity | 8.240 | 8.236 | 8.229 | 0.012 | 9.644 |
| Mean index at 1064 nm | 2.5499 | 2.5482 | 2.5478 | 0.0027 | – |
| Birefringence at 1064 nm without local fields | 0.9758 | 0.9774 | 0.9727 | 0.0035 | – |
| Energy at which absorption first reaches 1 per µm (eV) | 1.720 | 1.720 | 1.725 | 0.005 | 1.237 |
| Absorption 0.5 eV above the least direct gap (1/µm) | 13.73 | 12.93 | 13.82 | 0.81 | 10.11 |
| Absorption 1 eV above the least direct gap (1/µm) | 35.08 | 35.79 | 35.15 | 0.72 | 27.31 |
| Ideal solar efficiency of a 500 nm film (%) | 24.10 | 24.03 | 24.06 | 0.08 | 23.72 |
| Ideal solar efficiency of a 2 µm film (%) | 26.78 | 26.61 | 26.73 | 0.18 | 26.10 |
| Solar limit of a perfect absorber with the same gap (%) | 32.57 | 32.57 | 32.50 | 0.08 | 30.98 |
| Reflectance at 589 nm (%) | 29.46 | 29.73 | 29.36 | 0.29 | 25.86 |

The error bar of HSE06's gaps is the 0.0053 eV between its two meshes, and covers the mesh alone.

#### Limits

The least gap is 0.08 eV under the least direct one, and absorption between the two, which needs a phonon, a turned spin or both, is left out.

The shift rests on HSE06. Another hybrid can give another gap, which the error bars don't cover.

Local fields differ between the axes, so they can change the birefringence by far more than its error bar here. A self-consistent response to a field includes them, and this spectrum doesn't.

Gaussians at a few k-points give the absorption just above the edge as separate bumps, and what they spill under the least direct gap is cut from ε₂ but kept in ε₁. So the onset and any thin film's efficiency are rough.

Transitions within an open shell (d–d or f–f), which are weak but can set a crystal's colour, aren't described by independent electrons. Nor are the multiplets and the pull of a hole left in such a shell, so an edge that starts on one is rough.





Further known sources of error: the limited number of empty bands.

## Carrier masses of SrMnAg2I8 (S19)

The bands are VASP's, in r²SCAN, with a Hubbard U where the polymorph has one.

The values are those of state S19, which stands for the polymorph.

### The bands

The cell, in Å, is the one relaxed in r²SCAN+rVV10, with 24 atoms. Tensors below are in its Cartesian frame, directions in square brackets are the nearest short multiples of its vectors, within 8°, and k-points are fractions of its reciprocal vectors.

```
    0.0000    -4.4887     0.0000
  -11.2923     0.0000    -0.0653
    3.3537     0.0000   -17.0397
```

The density was found in r²SCAN+U without spin–orbit coupling, in VASP, with plane waves to 500 eV on a 6×3×2 mesh. rVV10, which serves the forces, is left out. U − J is 1.8 eV on Mn d, as fixed by matching HSE06's moment in this compound. The moments were started parallel, as in the lowest of the calculated orders that fit this cell, and the cell ended with 10.0 μB. That state is kept at every temperature. That parts the two spins' edges by 149 meV for holes and 1 meV for electrons. Once heat disorders the moments both spins would count alike, which can double a band's effective density of states and add up to (k/e) ln 2 to the size of its Seebeck coefficient.

VASP printed these iterations, with the energy, its change and the residuals:

```
       N       E                     dE             d eps       ncg     rms          rms(c)
DAV:   1     0.224558716678E+04    0.22456E+04   -0.11260E+05 12885   0.144E+03
DAV:   2    -0.260961786497E+03   -0.25065E+04   -0.23773E+04 16920   0.697E+02
DAV:   3    -0.609372308100E+03   -0.34841E+03   -0.33581E+03 17940   0.230E+02
DAV:   4    -0.641304246296E+03   -0.31932E+02   -0.30531E+02 16275   0.608E+01
DAV:   5    -0.644835278944E+03   -0.35310E+01   -0.34511E+01 18285   0.218E+01
DAV:   6    -0.645153545006E+03   -0.31827E+00   -0.31346E+00 12960   0.515E+00    0.380E+01
DAV:   7    -0.560174997145E+03    0.84979E+02   -0.11695E+02 16725   0.866E+01    0.174E+01
DAV:   8    -0.560709422100E+03   -0.53442E+00   -0.75425E+00 18285   0.173E+01    0.132E+01
DAV:   9    -0.560276656304E+03    0.43277E+00   -0.19412E+00 17220   0.933E+00    0.104E+01
DAV:  10    -0.559964443505E+03    0.31221E+00   -0.11100E+00 17490   0.628E+00    0.635E+00
DAV:  11    -0.559838431488E+03    0.12601E+00   -0.69096E-01 16650   0.516E+00    0.356E+00
DAV:  12    -0.559882659443E+03   -0.44228E-01   -0.22762E-01 17250   0.383E+00    0.271E+00
DAV:  13    -0.559880203525E+03    0.24559E-02   -0.27733E-02 16905   0.721E-01    0.250E+00
DAV:  14    -0.559879112573E+03    0.10910E-02   -0.19505E-03 16995   0.306E-01    0.228E+00
DAV:  15    -0.559869484119E+03    0.96285E-02   -0.41462E-02 15135   0.998E-01    0.940E-01
DAV:  16    -0.559867752820E+03    0.17313E-02   -0.88159E-03 16590   0.506E-01    0.753E-01
DAV:  17    -0.559867653388E+03    0.99431E-04   -0.14293E-03 13500   0.148E-01    0.598E-01
DAV:  18    -0.559867398969E+03    0.25442E-03   -0.64539E-05  7920   0.870E-02    0.562E-01
DAV:  19    -0.559865659109E+03    0.17399E-02   -0.48540E-03 17460   0.548E-01    0.326E-01
DAV:  20    -0.559865841312E+03   -0.18220E-03   -0.27113E-03 13275   0.137E-01    0.188E-01
DAV:  21    -0.559865811746E+03    0.29566E-04   -0.80233E-05  8055   0.886E-02    0.148E-01
DAV:  22    -0.559865759182E+03    0.52564E-04   -0.10697E-04  8505   0.201E-01    0.596E-02
DAV:  23    -0.559865766942E+03   -0.77607E-05   -0.36909E-04 11445   0.122E-01    0.831E-02
DAV:  24    -0.559865771440E+03   -0.44973E-05   -0.91271E-05  7365   0.962E-02    0.694E-02
DAV:  25    -0.559865773192E+03   -0.17525E-05   -0.33080E-05  6300   0.628E-02
   1 F= -.55986577E+03 E0= -.55986577E+03  d E =-.324561E-23  mag=    10.0001
```

Transport needs the bands' slopes within a few kT of each edge, which a uniform mesh smooths over where a valley is narrow. So the levels were found on a 10×4×4 mesh, and its spacing was then halved, up to three times, wherever a band bends sharply near an edge. That gave 182 distinct k-points, 60 of them on the uniform mesh. 39 valence and 4 conduction levels come within 1.2 eV of the edges, and BoltzTraP2 fitted each by a Fourier series that reaches 126 Å in real space. The density, the levels and the fit took 5356 s on 60 CPUs (Intel Xeon).

These are the levels in eV that VASP returned at the 160 k-points that come nearest to either edge, with the nearest first. V1 is the highest valence level and C1 the lowest conduction level.

| k | V3 | V2 | V1 | C1 | C2 | C3 |
| --- | --- | --- | --- | --- | --- | --- |
| (0, 0, 0) | 2.5962 | 2.6098 | 2.6946 | 3.7181 | 3.7192 | 4.5920 |
| (0.3, 0, 0.5) | 2.4629 | 2.4853 | 2.7769 | 4.0967 | 4.0974 | 4.1134 |
| (0, 0.125, 0) | 2.5998 | 2.6148 | 2.6992 | 3.7226 | 3.7235 | 4.5913 |
| (0.05, 0, 0) | 2.6039 | 2.6196 | 2.6864 | 3.7246 | 3.7253 | 4.5826 |
| (0.05, 0.125, 0) | 2.6081 | 2.6190 | 2.6917 | 3.7293 | 3.7298 | 4.5819 |
| (0, 0.25, 0) | 2.6067 | 2.6238 | 2.7095 | 3.7332 | 3.7335 | 4.5897 |
| (0.3, 0.25, 0.5) | 2.4613 | 2.5094 | 2.7636 | 4.0938 | 4.0945 | 4.1148 |
| (0.05, 0.25, 0) | 2.6163 | 2.6198 | 2.7018 | 3.7402 | 3.7402 | 4.5801 |
| (0, 0.375, 0) | 2.6101 | 2.6275 | 2.7179 | 3.7433 | 3.7434 | 4.5880 |
| (0, 0.5, 0) | 2.6107 | 2.6277 | 2.7208 | 3.7472 | 3.7475 | 4.5873 |
| (0.1, 0, 0) | 2.5861 | 2.6493 | 2.6622 | 3.7483 | 3.7486 | 4.5545 |
| (0.05, 0.375, 0) | 2.6204 | 2.6213 | 2.7087 | 3.7502 | 3.7504 | 4.5784 |
| (0.1, 0.125, 0) | 2.5880 | 2.6391 | 2.6723 | 3.7529 | 3.7533 | 4.5537 |
| (0.05, 0.5, 0) | 2.6209 | 2.6221 | 2.7107 | 3.7542 | 3.7545 | 4.5776 |
| (0, 0.125, 0.125) | 2.5807 | 2.5983 | 2.6950 | 3.7547 | 3.7552 | 4.5622 |
| (0.3, 0.5, 0.5) | 2.4492 | 2.5501 | 2.7417 | 4.0910 | 4.0920 | 4.1160 |
| (0, 0, 0.125) | 2.5793 | 2.5936 | 2.6839 | 3.7574 | 3.7580 | 4.5600 |
| (0.3, 0.25, 0.25) | 2.4818 | 2.5022 | 2.7373 | 3.9633 | 3.9644 | 4.2462 |
| (0.05, 0.125, 0.125) | 2.5928 | 2.5963 | 2.6929 | 3.7618 | 3.7621 | 4.5539 |
| (0, 0.25, 0.125) | 2.5897 | 2.6076 | 2.7052 | 3.7623 | 3.7625 | 4.5625 |
| (0.1, 0.25, 0) | 2.5943 | 2.6323 | 2.6805 | 3.7633 | 3.7639 | 4.5517 |
| (0.05, 0, 0.125) | 2.5893 | 2.6003 | 2.6805 | 3.7637 | 3.7640 | 4.5519 |
| (0.3, 0, 0.25) | 2.4461 | 2.5039 | 2.7305 | 3.9630 | 3.9643 | 4.2486 |
| (0.2, 0, 0.5) | 2.4935 | 2.6040 | 2.7285 | 4.1314 | 4.1316 | 4.1764 |
| (0, 0.125, −0.125) | 2.5897 | 2.6004 | 2.6796 | 3.7688 | 3.7690 | 4.5575 |
| (0.05, 0.25, 0.125) | 2.6012 | 2.6014 | 2.7015 | 3.7698 | 3.7698 | 4.5540 |
| (0.1, 0.375, 0) | 2.5991 | 2.6344 | 2.6814 | 3.7731 | 3.7737 | 4.5497 |
| (0.05, 0.125, −0.125) | 2.5951 | 2.6106 | 2.6732 | 3.7743 | 3.7744 | 4.5494 |
| (0, 0.375, 0.125) | 2.5970 | 2.6130 | 2.7095 | 3.7748 | 3.7751 | 4.5610 |
| (0.1, 0.5, 0) | 2.6005 | 2.6372 | 2.6800 | 3.7769 | 3.7775 | 4.5489 |
| (0, 0.25, −0.125) | 2.6014 | 2.6125 | 2.6867 | 3.7810 | 3.7812 | 4.5564 |
| (0.05, 0.375, 0.125) | 2.6069 | 2.6086 | 2.7027 | 3.7818 | 3.7821 | 4.5523 |
| (0.4, 0.5, 0.5) | 2.3924 | 2.5836 | 2.7139 | 4.0757 | 4.0772 | 4.0825 |
| (0.4, 0.25, 0.5) | 2.3830 | 2.5268 | 2.7138 | 4.0751 | 4.0764 | 4.0827 |
| (0, 0.5, 0.125) | 2.6021 | 2.6166 | 2.7070 | 3.7848 | 3.7853 | 4.5587 |
| (0.1, 0, 0.125) | 2.5747 | 2.6133 | 2.6778 | 3.7851 | 3.7855 | 4.5269 |
| (0.1, 0.125, 0.125) | 2.5756 | 2.6036 | 2.6898 | 3.7851 | 3.7854 | 4.5284 |
| (0.05, 0.25, −0.125) | 2.6060 | 2.6171 | 2.6785 | 3.7862 | 3.7867 | 4.5480 |
| (0, 0.375, −0.125) | 2.6047 | 2.6181 | 2.6986 | 3.7872 | 3.7878 | 4.5569 |
| (0.4, 0.25, 0.25) | 2.4052 | 2.5369 | 2.7092 | 3.9864 | 3.9873 | 4.1349 |
| (0.4, 0, 0.5) | 2.3668 | 2.4618 | 2.7091 | 4.0763 | 4.0775 | 4.0811 |
| (0.15, 0, 0) | 2.5563 | 2.6287 | 2.6551 | 3.7904 | 3.7915 | 4.5095 |
| (0.2, 0.25, 0.5) | 2.4917 | 2.5772 | 2.7066 | 4.1265 | 4.1268 | 4.1820 |
| (0.05, 0.5, 0.125) | 2.6103 | 2.6141 | 2.6981 | 3.7911 | 3.7916 | 4.5499 |
| (0.3, 0.5, 0.25) | 2.4855 | 2.5596 | 2.7054 | 3.9679 | 3.9689 | 4.2442 |
| (0.05, 0.375, −0.125) | 2.6113 | 2.6171 | 2.6895 | 3.7929 | 3.7935 | 4.5482 |
| (0.1, 0.25, 0.125) | 2.5822 | 2.6065 | 2.6920 | 3.7931 | 3.7935 | 4.5279 |
| (0.1, 0.125, −0.125) | 2.5780 | 2.6293 | 2.6614 | 3.7935 | 3.7941 | 4.5243 |
| (0.3, 0.25, −0.25) | 2.4466 | 2.5510 | 2.7035 | 3.9676 | 3.9687 | 4.2466 |
| (0.15, 0.125, 0) | 2.5556 | 2.6229 | 2.6577 | 3.7942 | 3.7954 | 4.5086 |
| (0.2, 0, 0.25) | 2.5032 | 2.5853 | 2.7019 | 3.9332 | 3.9340 | 4.3661 |
| (0.4, 0.5, 0.25) | 2.4279 | 2.6073 | 2.6984 | 3.9870 | 3.9880 | 4.1342 |
| (0.2, 0.25, 0.25) | 2.5134 | 2.5408 | 2.6981 | 3.9352 | 3.9361 | 4.3671 |
| (0.15, 0.25, 0) | 2.5599 | 2.6171 | 2.6578 | 3.8031 | 3.8042 | 4.5063 |
| (0.1, 0.375, 0.125) | 2.5883 | 2.6168 | 2.6848 | 3.8038 | 3.8043 | 4.5257 |
| (0.1, 0.25, −0.125) | 2.5857 | 2.6361 | 2.6555 | 3.8045 | 3.8054 | 4.5222 |
| (0.4, 0, 0.25) | 2.3682 | 2.5078 | 2.6880 | 3.9843 | 3.9860 | 4.1353 |
| (0.1, 0.5, 0.125) | 2.5912 | 2.6266 | 2.6731 | 3.8111 | 3.8119 | 4.5232 |
| (0.15, 0.375, 0) | 2.5662 | 2.6231 | 2.6510 | 3.8113 | 3.8124 | 4.5041 |
| (0.1, 0.375, −0.125) | 2.5909 | 2.6321 | 2.6628 | 3.8115 | 3.8124 | 4.5218 |
| (0.15, 0.125, 0.125) | 2.5470 | 2.5844 | 2.6835 | 3.8231 | 3.8240 | 4.4859 |
| (0.4, 0.25, −0.25) | 2.3973 | 2.5791 | 2.6830 | 3.9849 | 3.9866 | 4.1346 |
| (0.3, 0, 0.125) | 2.4346 | 2.5292 | 2.6827 | 3.9218 | 3.9232 | 4.2915 |
| (0.15, 0.5, 0) | 2.5688 | 2.6311 | 2.6438 | 3.8146 | 3.8157 | 4.5032 |
| (0.1, 0.25, 0.25) | 2.5519 | 2.5729 | 2.6822 | 3.8860 | 3.8866 | 4.4544 |
| (0.15, 0.125, 0.375) | 2.5023 | 2.5863 | 2.6813 | 4.0278 | 4.0284 | 4.3126 |
| (0.25, 0.125, 0.125) | 2.4810 | 2.5513 | 2.6806 | 3.8998 | 3.9011 | 4.3632 |
| (0.15, 0.25, 0.125) | 2.5523 | 2.5846 | 2.6805 | 3.8301 | 3.8309 | 4.4848 |
| (0.35, 0, 0.125) | 2.3957 | 2.5246 | 2.6805 | 3.9359 | 3.9375 | 4.2164 |
| (0.25, 0.25, 0.125) | 2.4914 | 2.5400 | 2.6800 | 3.9032 | 3.9046 | 4.3613 |
| (0.15, 0, 0.375) | 2.5029 | 2.6029 | 2.6787 | 4.0317 | 4.0323 | 4.3077 |
| (0, 0.25, 0.25) | 2.5522 | 2.5658 | 2.6786 | 3.8610 | 3.8617 | 4.4805 |
| (0.15, 0, 0.125) | 2.5484 | 2.5959 | 2.6761 | 3.8220 | 3.8229 | 4.4850 |
| (0.1, 0, 0.25) | 2.5453 | 2.5633 | 2.6751 | 3.8851 | 3.8858 | 4.4481 |
| (0.2, 0.125, 0.125) | 2.5125 | 2.5678 | 2.6734 | 3.8654 | 3.8665 | 4.4295 |
| (0.25, 0, 0.125) | 2.4706 | 2.5649 | 2.6731 | 3.8993 | 3.9005 | 4.3635 |
| (0, 0.5, 0.25) | 2.5779 | 2.5862 | 2.6727 | 3.8872 | 3.8881 | 4.4771 |
| (0.2, 0.25, 0.125) | 2.5189 | 2.5525 | 2.6720 | 3.8705 | 3.8717 | 4.4279 |
| (0.25, 0.375, 0.125) | 2.5001 | 2.5415 | 2.6718 | 3.9075 | 3.9089 | 4.3590 |
| (0.4, 0.25, 0) | 2.4087 | 2.5941 | 2.6717 | 3.9410 | 3.9424 | 4.1423 |
| (0.5, 0.5, 0) | 2.3953 | 2.6714 | 2.6714 | 4.0077 | 4.0077 | 4.0088 |
| (0.15, 0.25, 0.375) | 2.5075 | 2.5676 | 2.6713 | 4.0283 | 4.0291 | 4.3154 |
| (0.2, 0.5, 0.5) | 2.4904 | 2.5585 | 2.6704 | 4.1221 | 4.1229 | 4.1867 |
| (0.35, 0.125, −0.125) | 2.4100 | 2.5521 | 2.6698 | 3.9374 | 3.9390 | 4.2162 |
| (0.15, 0.375, 0.125) | 2.5595 | 2.5948 | 2.6697 | 3.8384 | 3.8394 | 4.4822 |
| (0.15, 0.125, −0.125) | 2.5486 | 2.6107 | 2.6603 | 3.8277 | 3.8288 | 4.4824 |
| (0.2, 0.25, −0.25) | 2.5017 | 2.5789 | 2.6694 | 3.9420 | 3.9430 | 4.3605 |
| (0.3, 0.125, −0.125) | 2.4405 | 2.5504 | 2.6688 | 3.9240 | 3.9254 | 4.2910 |
| (0.2, 0.5, 0.25) | 2.5184 | 2.5359 | 2.6680 | 3.9434 | 3.9447 | 4.3617 |
| (0.2, 0, 0.125) | 2.5123 | 2.5860 | 2.6675 | 3.8642 | 3.8654 | 4.4291 |
| (0.2, 0.375, 0.125) | 2.5272 | 2.5526 | 2.6655 | 3.8764 | 3.8777 | 4.4252 |
| (0.15, 0.125, −0.375) | 2.5001 | 2.6081 | 2.6642 | 4.0378 | 4.0384 | 4.3036 |
| (0.35, 0.125, 0) | 2.4080 | 2.5520 | 2.6629 | 3.9246 | 3.9261 | 4.2245 |
| (0.15, 0, 0.5) | 2.4898 | 2.6306 | 2.6616 | 4.1450 | 4.1451 | 4.2008 |
| (0.15, 0.25, −0.125) | 2.5530 | 2.6170 | 2.6453 | 3.8365 | 3.8377 | 4.4798 |
| (0.1, 0.125, 0.375) | 2.5140 | 2.5394 | 2.6600 | 4.0179 | 4.0189 | 4.3364 |
| (0.15, 0.125, 0.5) | 2.4860 | 2.6207 | 2.6588 | 4.1430 | 4.1433 | 4.2041 |
| (0.25, 0.125, −0.125) | 2.4588 | 2.5748 | 2.6587 | 3.9020 | 3.9033 | 4.3621 |
| (0.4, 0.5, 0) | 2.4414 | 2.6544 | 2.6577 | 3.9433 | 3.9442 | 4.1412 |
| (0.2, 0, 0) | 2.5148 | 2.6129 | 2.6322 | 3.8398 | 3.8412 | 4.4512 |
| (0.35, 0, 0) | 2.3914 | 2.5476 | 2.6573 | 3.9236 | 3.9253 | 4.2249 |
| (0.25, 0.5, 0.125) | 2.5006 | 2.5564 | 2.6564 | 3.9102 | 3.9116 | 4.3576 |
| (0.5, 0.5, 0.25) | 2.3700 | 2.6561 | 2.6561 | 4.0424 | 4.0424 | 4.0439 |
| (0.15, 0.5, 0.125) | 2.5617 | 2.6061 | 2.6551 | 3.8435 | 3.8446 | 4.4797 |
| (0.2, 0.125, 0) | 2.5131 | 2.6042 | 2.6353 | 3.8425 | 3.8439 | 4.4502 |
| (0.15, 0.375, −0.125) | 2.5589 | 2.6145 | 2.6435 | 3.8428 | 3.8441 | 4.4787 |
| (0.1, 0.25, 0.375) | 2.5145 | 2.5496 | 2.6543 | 4.0193 | 4.0203 | 4.3418 |
| (0.2, 0.5, 0.125) | 2.5285 | 2.5614 | 2.6537 | 3.8799 | 3.8813 | 4.4231 |
| (0.3, 0.125, 0) | 2.4441 | 2.5538 | 2.6537 | 3.9091 | 3.9105 | 4.3058 |
| (0.2, 0.125, −0.125) | 2.5083 | 2.5956 | 2.6536 | 3.8680 | 3.8693 | 4.4270 |
| (0.3, 0.25, 0) | 2.4539 | 2.5686 | 2.6525 | 3.9124 | 3.9137 | 4.3041 |
| (0, 0, 0.25) | 2.5370 | 2.5533 | 2.6523 | 3.8636 | 3.8642 | 4.4700 |
| (0.15, 0.375, 0.375) | 2.5151 | 2.5540 | 2.6522 | 4.0325 | 4.0335 | 4.3147 |
| (0.3, 0, 0) | 2.4327 | 2.5515 | 2.6517 | 3.9078 | 3.9093 | 4.3065 |
| (0.4, 0, 0) | 2.3592 | 2.5653 | 2.6514 | 3.9389 | 3.9407 | 4.1432 |
| (0.1, 0, 0.375) | 2.5118 | 2.5548 | 2.6510 | 4.0239 | 4.0249 | 4.3291 |
| (0.1, 0.5, 0.25) | 2.5661 | 2.6018 | 2.6508 | 3.9048 | 3.9058 | 4.4494 |
| (0.2, 0.25, 0) | 2.5193 | 2.5905 | 2.6374 | 3.8490 | 3.8504 | 4.4479 |
| (0.15, 0.25, 0.5) | 2.4936 | 2.5980 | 2.6463 | 4.1392 | 4.1397 | 4.2110 |
| (0.5, 0.25, 0) | 2.3627 | 2.6441 | 2.6441 | 4.0075 | 4.0075 | 4.0086 |
| (0.05, 0.25, 0.375) | 2.5144 | 2.5307 | 2.6438 | 4.0094 | 4.0108 | 4.3537 |
| (0, 0.375, 0.375) | 2.5298 | 2.5357 | 2.6434 | 4.0163 | 4.0177 | 4.3591 |
| (0.15, 0.25, −0.375) | 2.5101 | 2.5962 | 2.6433 | 4.0421 | 4.0430 | 4.3030 |
| (0.2, 0.375, 0) | 2.5283 | 2.5834 | 2.6391 | 3.8551 | 3.8566 | 4.4456 |
| (0.25, 0.25, −0.125) | 2.4762 | 2.5834 | 2.6414 | 3.9064 | 3.9076 | 4.3599 |
| (0.2, 0.5, 0) | 2.5321 | 2.5816 | 2.6406 | 3.8575 | 3.8591 | 4.4446 |
| (0.05, 0.375, 0.375) | 2.5289 | 2.5501 | 2.6405 | 4.0194 | 4.0206 | 4.3557 |
| (0.5, 0.5, 0.5) | 2.3638 | 2.6403 | 2.6403 | 4.0760 | 4.0760 | 4.0777 |
| (0.2, 0.375, −0.125) | 2.5229 | 2.5770 | 2.6403 | 3.8790 | 3.8805 | 4.4227 |
| (0.25, 0.375, −0.125) | 2.4926 | 2.5780 | 2.6394 | 3.9097 | 3.9111 | 4.3580 |
| (0, 0.25, 0.375) | 2.5097 | 2.5148 | 2.6391 | 4.0051 | 4.0067 | 4.3565 |
| (0.1, 0.25, −0.25) | 2.5608 | 2.6039 | 2.6390 | 3.9050 | 3.9061 | 4.4432 |
| (0, 0.25, −0.25) | 2.5813 | 2.5836 | 2.6388 | 3.8906 | 3.8915 | 4.4671 |
| (0.2, 0.25, −0.125) | 2.5135 | 2.5925 | 2.6388 | 3.8742 | 3.8756 | 4.4243 |
| (0, 0.5, 0.375) | 2.5460 | 2.5510 | 2.6387 | 4.0291 | 4.0302 | 4.3547 |
| (0.05, 0.125, 0.375) | 2.5108 | 2.5183 | 2.6381 | 4.0071 | 4.0086 | 4.3459 |
| (0.1, 0.375, 0.375) | 2.5243 | 2.5638 | 2.6375 | 4.0264 | 4.0275 | 4.3425 |
| (0.25, 0, 0) | 2.4734 | 2.5888 | 2.6332 | 3.8812 | 3.8826 | 4.3828 |
| (0.25, 0.125, 0) | 2.4741 | 2.5861 | 2.6329 | 3.8831 | 3.8845 | 4.3819 |
| (0.1, 0.125, −0.375) | 2.5170 | 2.5739 | 2.6328 | 4.0336 | 4.0347 | 4.3245 |
| (0.25, 0.5, 0) | 2.4990 | 2.5763 | 2.6324 | 3.8937 | 3.8952 | 4.3767 |
| (0.15, 0.5, 0.375) | 2.5177 | 2.5557 | 2.6323 | 4.0381 | 4.0392 | 4.3109 |
| (0.3, 0.5, 0) | 2.4751 | 2.6066 | 2.6314 | 3.9169 | 3.9182 | 4.3015 |
| (0.05, 0.5, 0.375) | 2.5429 | 2.5631 | 2.6313 | 4.0309 | 4.0320 | 4.3514 |
| (0.25, 0.375, 0) | 2.4948 | 2.5793 | 2.6309 | 3.8919 | 3.8934 | 4.3776 |
| (0.25, 0.25, 0) | 2.4823 | 2.5830 | 2.6307 | 3.8875 | 3.8889 | 4.3798 |
| (0.5, 0.25, −0.25) | 2.3426 | 2.6289 | 2.6289 | 4.0391 | 4.0391 | 4.0404 |
| (0.15, 0.375, −0.375) | 2.5164 | 2.5737 | 2.6277 | 4.0421 | 4.0431 | 4.3060 |
| (0, 0.125, 0.375) | 2.4962 | 2.5168 | 2.6271 | 4.0024 | 4.0041 | 4.3476 |
| (0.1, 0.125, 0.5) | 2.5032 | 2.5736 | 2.6258 | 4.1505 | 4.1514 | 4.2136 |
| (0, 0.5, 0.5) | 2.5205 | 2.5422 | 2.6254 | 4.1500 | 4.1506 | 4.2416 |
| (0.5, 0.25, 0.25) | 2.3313 | 2.6253 | 2.6253 | 4.0444 | 4.0444 | 4.0454 |
| (0.15, 0.375, 0.5) | 2.5008 | 2.5744 | 2.6251 | 4.1361 | 4.1368 | 4.2170 |
| (0.1, 0, 0.5) | 2.4904 | 2.5831 | 2.6243 | 4.1529 | 4.1538 | 4.2080 |
| (0.05, 0, 0.375) | 2.5167 | 2.5206 | 2.6209 | 4.0152 | 4.0166 | 4.3363 |
| (0.1, 0.25, 0.5) | 2.5072 | 2.5630 | 2.6201 | 4.1466 | 4.1475 | 4.2248 |
| (0, 0.375, −0.375) | 2.5519 | 2.5612 | 2.6193 | 4.0373 | 4.0384 | 4.3454 |
| (0.1, 0.5, 0.375) | 2.5331 | 2.5758 | 2.6179 | 4.0350 | 4.0361 | 4.3383 |
| (0, 0.375, 0.5) | 2.5186 | 2.5380 | 2.6176 | 4.1500 | 4.1509 | 4.2366 |
| (0.05, 0.5, 0.5) | 2.5187 | 2.5492 | 2.6174 | 4.1482 | 4.1490 | 4.2420 |

BoltzTraP2 returned 2.7791 eV for the valence band's top and 3.7181 eV for the conduction band's bottom. Their difference is a gap of 0.939 eV, against 0.831 eV in the run that relaxed the cell, which had rVV10 and other settings, and no Hubbard term. The gap is left as it is, with no hybrid's correction.

A series can swing between its points, so 40 further k-points beside the edges were calculated and kept out of the fit:

| k | V1 calculated | V1 fitted | C1 calculated | C1 fitted |
| --- | --- | --- | --- | --- |
| (0.007, −0.007, 0.011) | 2.6943 | 2.6944 | 3.7186 | 3.7186 |
| (0.005, 0.039, −0.028) | 2.6938 | 2.6940 | 3.7213 | 3.7213 |
| (−0.019, 0.024, 0.071) | 2.6914 | 2.6916 | 3.7311 | 3.7316 |
| (−0.035, 0.102, −0.057) | 2.6884 | 2.6891 | 3.7354 | 3.7362 |
| (0.007, 0.243, 0.011) | 2.7094 | 2.7094 | 3.7321 | 3.7321 |
| (0.005, 0.289, −0.028) | 2.7100 | 2.7100 | 3.7411 | 3.7410 |
| (−0.019, 0.274, 0.071) | 2.7110 | 2.7110 | 3.7435 | 3.7440 |
| (−0.035, 0.352, −0.057) | 2.7064 | 2.7067 | 3.7563 | 3.7569 |
| (0.007, 0.493, 0.011) | 2.7205 | 2.7205 | 3.7476 | 3.7476 |
| (0.005, −0.461, −0.028) | 2.7201 | 2.7201 | 3.7483 | 3.7484 |
| (−0.019, −0.476, 0.071) | 2.7142 | 2.7142 | 3.7610 | 3.7615 |
| (−0.035, −0.398, −0.057) | 2.7136 | 2.7137 | 3.7534 | 3.7544 |
| (0.107, −0.007, 0.011) | 2.6583 | 2.6609 | 3.7536 | 3.7535 |
| (0.105, 0.039, −0.028) | 2.6593 | 2.6624 | 3.7546 | 3.7546 |
| (0.081, 0.024, 0.071) | 2.6786 | 2.6768 | 3.7489 | 3.7494 |
| (0.065, 0.102, −0.057) | 2.6789 | 2.6789 | 3.7433 | 3.7442 |
| (0.107, 0.243, 0.011) | 2.6788 | 2.6788 | 3.7672 | 3.7672 |
| (0.105, 0.289, −0.028) | 2.6736 | 2.6737 | 3.7732 | 3.7732 |
| (0.081, 0.274, 0.071) | 2.6965 | 2.6966 | 3.7625 | 3.7629 |
| (0.065, 0.352, −0.057) | 2.6954 | 2.6949 | 3.7641 | 3.7648 |
| (0.307, −0.007, 0.261) | 2.7329 | 2.7323 | 3.9689 | 3.9694 |
| (0.305, 0.039, 0.222) | 2.7241 | 2.7244 | 3.9522 | 3.9510 |
| (0.281, 0.024, 0.321) | 2.7537 | 2.7583 | 3.9957 | 4.0037 |
| (0.265, 0.102, 0.193) | 2.7121 | 2.7167 | 3.9294 | 3.9296 |
| (0.307, −0.007, −0.489) | 2.7756 | 2.7752 | 4.0920 | 4.0940 |
| (0.305, 0.039, 0.472) | 2.7756 | 2.7759 | 4.0833 | 4.0904 |
| (0.281, 0.024, −0.429) | 2.7726 | 2.7747 | 4.0639 | 4.0793 |
| (0.265, 0.102, 0.443) | 2.7706 | 2.7760 | 4.0759 | 4.0888 |
| (0.307, 0.243, 0.261) | 2.7411 | 2.7411 | 3.9688 | 3.9691 |
| (0.305, 0.289, 0.222) | 2.7273 | 2.7237 | 3.9540 | 3.9525 |
| (0.281, 0.274, 0.321) | 2.7481 | 2.7530 | 3.9954 | 4.0046 |
| (0.265, 0.352, 0.193) | 2.7011 | 2.7030 | 3.9346 | 3.9354 |
| (0.307, 0.243, −0.489) | 2.7631 | 2.7624 | 4.0903 | 4.0916 |
| (0.305, 0.289, 0.472) | 2.7609 | 2.7617 | 4.0810 | 4.0870 |
| (0.281, 0.274, −0.429) | 2.7495 | 2.7486 | 4.0650 | 4.0791 |
| (0.265, 0.352, 0.443) | 2.7433 | 2.7475 | 4.0740 | 4.0856 |
| (0.307, 0.493, −0.489) | 2.7427 | 2.7425 | 4.0875 | 4.0886 |
| (0.305, −0.461, 0.472) | 2.7422 | 2.7421 | 4.0810 | 4.0859 |
| (0.281, −0.476, −0.429) | 2.7347 | 2.7370 | 4.0623 | 4.0759 |
| (0.265, −0.398, 0.443) | 2.7299 | 2.7308 | 4.0770 | 4.0868 |

Over all the bands, weighted by how near each level is to its edge, the root mean square miss is 2.2 meV. The series overshoots the calculated edges by 2 meV at most.

### Valleys and band edges

A valley is a minimum of a band's distance from the gap. Minima with a barrier of under 15 meV between them count as one valley, which is placed at a point of symmetry if it holds one, and its depth is that of its lowest point. These lie within 0.3 eV of their edge. Copies are those that symmetry makes, less any that are joined in that way, and more copies or bands hold more carriers at the same energy. Each band here holds one electron to a cell, since the two spins are counted apart.

| Carriers | k | Depth (eV) | Copies | Bands |
| --- | --- | --- | --- | --- |
| holes | (0.286, 0.056, 0.458) | 0.000 | 2 | 1 |
| holes | (0, 0.5, 0) | 0.058 | 1 | 1 |
| holes | (0.5, 0.5, 0) | 0.108 | 1 | 1 |
| holes | (−0.155, 0, 0.5) | 0.147 | 2 | 1 |
| holes | (0, 0.5, 0) | 0.151 | 1 | 1 |
| holes | (−0.19, 0.028, 0.125) | 0.264 | 2 | 1 |
| holes | (0, 0, 0) | 0.279 | 1 | 1 |
| holes | (0, 0.5, 0) | 0.281 | 1 | 1 |
| electrons | (0, 0, 0) | 0.000 | 1 | 2 |
| electrons | (0.5, 0, 0) | 0.289 | 1 | 2 |

The highest valence band is 0.21 eV wide among the calculated points, and the lowest conduction band 0.44 eV.

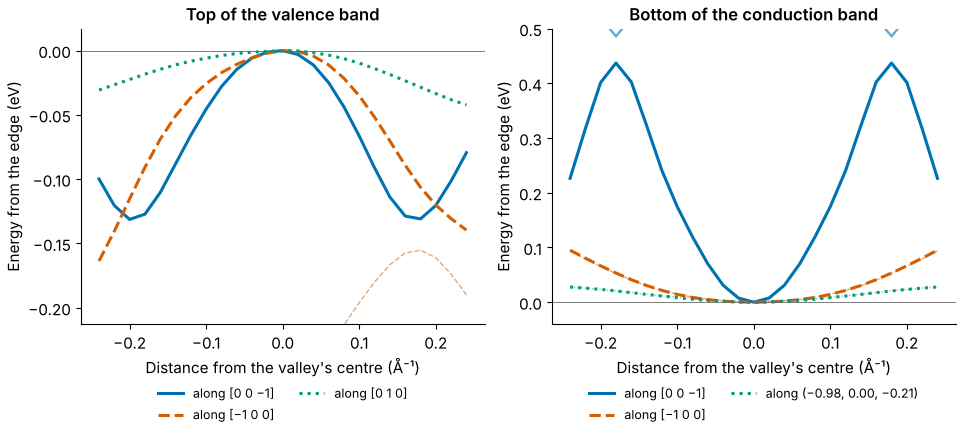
The interpolated bands of SrMnAg2I8 (S19) near each edge, in r²SCAN+U, along the three principal axes of that side's conductivity. Thick lines are the band at the edge, and thin ones any of the next three that come into view. The two panels have their own scales.

The band at the holes' edge, in eV from that edge, through k = (0.286, 0.056, 0.458):

| Distance (Å⁻¹) | Along [0 0 −1] | Along [−1 0 0] | Along [0 1 0] |
| --- | --- | --- | --- |
| −0.24 | −0.0999 | −0.1636 | −0.0307 |
| −0.22 | −0.1205 | −0.1404 | −0.0266 |
| −0.20 | −0.1313 | −0.1153 | −0.0225 |
| −0.18 | −0.1272 | −0.0908 | −0.0184 |
| −0.16 | −0.1104 | −0.0689 | −0.0146 |
| −0.14 | −0.0881 | −0.0508 | −0.0111 |
| −0.12 | −0.0658 | −0.0366 | −0.0083 |
| −0.10 | −0.0455 | −0.0257 | −0.0059 |
| −0.08 | −0.0280 | −0.0172 | −0.0039 |
| −0.06 | −0.0146 | −0.0107 | −0.0023 |
| −0.04 | −0.0058 | −0.0056 | −0.0013 |
| −0.02 | −0.0012 | −0.0020 | −0.0006 |
| 0.00 | −0.0001 | −0.0001 | −0.0001 |
| 0.02 | −0.0031 | −0.0007 | −0.0004 |
| 0.04 | −0.0112 | −0.0043 | −0.0016 |
| 0.06 | −0.0250 | −0.0112 | −0.0036 |
| 0.08 | −0.0438 | −0.0216 | −0.0063 |
| 0.10 | −0.0665 | −0.0352 | −0.0098 |
| 0.12 | −0.0912 | −0.0518 | −0.0140 |
| 0.14 | −0.1139 | −0.0703 | −0.0186 |
| 0.16 | −0.1287 | −0.0892 | −0.0235 |
| 0.18 | −0.1309 | −0.1063 | −0.0285 |
| 0.20 | −0.1204 | −0.1201 | −0.0335 |
| 0.22 | −0.1014 | −0.1307 | −0.0382 |
| 0.24 | −0.0794 | −0.1396 | −0.0423 |

Its rise is its mean move away from the gap at ±0.04 Å⁻¹, and a parabola has m/mₑ = 3.81 eV Å² × k² over that rise. These masses are the fitted series' at this one point, and the next section's average over all the warm carriers. A rise that is smaller than the fit's miss of 2.2 meV gives only a rough one.

| Along | Rise (meV) | Mass (mₑ) |
| --- | --- | --- |
| [0 0 −1] | 8.40 | 0.73 |
| [−1 0 0] | 4.85 | 1.3 |
| [0 1 0] | 1.35 | 4.5 |

The band at the electrons' edge, in eV from that edge, through k = (0, 0, 0):

| Distance (Å⁻¹) | Along [0 0 −1] | Along [−1 0 0] | Along (−0.98, 0.00, −0.21) |
| --- | --- | --- | --- |
| −0.24 | 0.2264 | 0.0950 | 0.0278 |
| −0.22 | 0.3173 | 0.0805 | 0.0258 |
| −0.20 | 0.4017 | 0.0665 | 0.0234 |
| −0.18 | 0.4372 | 0.0533 | 0.0206 |
| −0.16 | 0.4026 | 0.0412 | 0.0175 |
| −0.14 | 0.3229 | 0.0305 | 0.0143 |
| −0.12 | 0.2407 | 0.0216 | 0.0113 |
| −0.10 | 0.1747 | 0.0143 | 0.0084 |
| −0.08 | 0.1194 | 0.0087 | 0.0055 |
| −0.06 | 0.0700 | 0.0047 | 0.0031 |
| −0.04 | 0.0310 | 0.0020 | 0.0015 |
| −0.02 | 0.0076 | 0.0005 | 0.0004 |
| 0.00 | 0.0000 | 0.0000 | 0.0000 |
| 0.02 | 0.0076 | 0.0005 | 0.0004 |
| 0.04 | 0.0310 | 0.0020 | 0.0015 |
| 0.06 | 0.0700 | 0.0047 | 0.0031 |
| 0.08 | 0.1194 | 0.0087 | 0.0055 |
| 0.10 | 0.1747 | 0.0143 | 0.0084 |
| 0.12 | 0.2407 | 0.0216 | 0.0113 |
| 0.14 | 0.3229 | 0.0305 | 0.0143 |
| 0.16 | 0.4026 | 0.0412 | 0.0175 |
| 0.18 | 0.4372 | 0.0533 | 0.0206 |
| 0.20 | 0.4017 | 0.0665 | 0.0234 |
| 0.22 | 0.3173 | 0.0805 | 0.0258 |
| 0.24 | 0.2264 | 0.0950 | 0.0278 |

Its rises and masses are found in the same way. A rise that is smaller than the fit's miss gives only a rough mass.

| Along | Rise (meV) | Mass (mₑ) |
| --- | --- | --- |
| [0 0 −1] | 31.00 | 0.20 |
| [−1 0 0] | 2.00 | 3.0 |
| (−0.98, 0.00, −0.21) | 1.50 | 4.1 |

### Effective masses

The mass that counts for conduction averages over every valley and band that the carriers occupy. With one time τ between collisions, σ = ne²τ/m, so the calculated σ/τ and n give the tensor 1/m without any knowledge of τ.

For holes at 300 K, BoltzTraP2 returned these densities and conductivities, with σ/τ in 10¹⁶ S/(m s):

| Fermi level into the band (eV) | Holes per cm³ | xx | xy | xz | yy | yz | zz |
| --- | --- | --- | --- | --- | --- | --- | --- |
| −0.230 | 1.01×10¹⁶ | 0.0037 | 0.0000 | −0.0036 | 0.0162 | 0.0000 | 0.0315 |
| −0.210 | 2.19×10¹⁶ | 0.0080 | 0.0000 | −0.0077 | 0.0351 | 0.0000 | 0.0683 |
| −0.190 | 4.75×10¹⁶ | 0.0174 | 0.0000 | −0.0168 | 0.0760 | 0.0000 | 0.1480 |
| −0.170 | 1.03×10¹⁷ | 0.0377 | 0.0000 | −0.0363 | 0.1647 | 0.0000 | 0.3207 |
| −0.150 | 2.23×10¹⁷ | 0.0817 | 0.0000 | −0.0787 | 0.3567 | 0.0000 | 0.6948 |
| −0.130 | 4.83×10¹⁷ | 0.1769 | 0.0000 | −0.1705 | 0.7722 | 0.0000 | 1.5038 |
| −0.110 | 1.04×10¹⁸ | 0.3821 | 0.0000 | −0.3690 | 1.6687 | 0.0000 | 3.2498 |
| −0.090 | 2.25×10¹⁸ | 0.8226 | 0.0000 | −0.7969 | 3.5934 | 0.0000 | 6.9984 |
| −0.070 | 4.83×10¹⁸ | 1.7571 | 0.0000 | −1.7142 | 7.6812 | 0.0000 | 14.9593 |
| −0.050 | 1.02×10¹⁹ | 3.6936 | 0.0000 | −3.6549 | 16.1721 | 0.0000 | 31.4947 |
| −0.030 | 2.12×10¹⁹ | 7.5300 | 0.0000 | −7.6534 | 33.0662 | 0.0000 | 64.3910 |
| −0.010 | 4.21×10¹⁹ | 14.5618 | 0.0000 | −15.4743 | 64.2365 | 0.0000 | 125.0720 |
| +0.010 | 7.91×10¹⁹ | 26.0842 | 0.0000 | −29.4405 | 115.5380 | 0.0000 | 224.9710 |

Between those rows, the 1.0×10¹⁷ holes per cm³ of a net doping of 10¹⁷ have this σ/τ, in the same unit:

```
    0.0366     0.0000    -0.0353
    0.0000     0.1599     0.0000
   -0.0353     0.0000     0.3114
```

Dividing by ne²/mₑ = 0.2818, also in that unit, gives 1/m in 1/mₑ:

```
    0.130     0.000    -0.125
    0.000     0.567     0.000
   -0.125     0.000     1.105
```

Its principal masses are 0.89 along [0 0 −1], 1.8 along [−1 0 0] and 8.8 along [0 −1 0]. The conductivity mass of grains side by side is their harmonic mean, 1.66 mₑ. The Fermi level lies 0.171 eV from the edge, inside the gap, where one parabolic band of free electrons would hold 3.39×10¹⁶ per cm³. The density-of-states mass is therefore (1.00×10¹⁷/3.39×10¹⁶)^(2/3) = 2.06 mₑ.

With four different tenths of the k-points left out of the fit, though never the two at the edges, the conductivity mass is 1.661, 1.664, 1.691 and 1.646. Its largest change, 0.027 mₑ, is taken as the error from the sampling.

For electrons at 300 K, BoltzTraP2 returned these densities and conductivities, with σ/τ in 10¹⁶ S/(m s):

| Fermi level into the band (eV) | Electrons per cm³ | xx | xy | xz | yy | yz | zz |
| --- | --- | --- | --- | --- | --- | --- | --- |
| −0.209 | 1.33×10¹⁶ | 0.0099 | 0.0000 | −0.0339 | 0.0147 | 0.0000 | 0.1598 |
| −0.189 | 2.87×10¹⁶ | 0.0215 | 0.0000 | −0.0734 | 0.0318 | 0.0000 | 0.3465 |
| −0.169 | 6.23×10¹⁶ | 0.0466 | 0.0000 | −0.1592 | 0.0690 | 0.0000 | 0.7510 |
| −0.149 | 1.35×10¹⁷ | 0.1010 | 0.0000 | −0.3448 | 0.1494 | 0.0000 | 1.6271 |
| −0.129 | 2.92×10¹⁷ | 0.2186 | 0.0000 | −0.7464 | 0.3235 | 0.0000 | 3.5222 |
| −0.109 | 6.31×10¹⁷ | 0.4721 | 0.0000 | −1.6128 | 0.6993 | 0.0000 | 7.6125 |
| −0.089 | 1.36×10¹⁸ | 1.0154 | 0.0000 | −3.4724 | 1.5068 | 0.0000 | 16.3969 |
| −0.069 | 2.91×10¹⁸ | 2.1643 | 0.0000 | −7.4199 | 3.2253 | 0.0000 | 35.0659 |
| −0.049 | 6.15×10¹⁸ | 4.5302 | 0.0000 | −15.6099 | 6.8090 | 0.0000 | 73.8992 |
| −0.029 | 1.27×10¹⁹ | 9.1574 | 0.0000 | −31.8687 | 13.9937 | 0.0000 | 151.3760 |
| −0.009 | 2.49×10¹⁹ | 17.4323 | 0.0000 | −61.7471 | 27.4197 | 0.0000 | 295.0250 |
| +0.011 | 4.58×10¹⁹ | 30.4090 | 0.0000 | −110.6800 | 49.9189 | 0.0000 | 533.5030 |
| +0.031 | 7.71×10¹⁹ | 47.8755 | 0.0000 | −180.3860 | 82.6305 | 0.0000 | 878.9640 |

Between those rows, the 1.0×10¹⁷ electrons per cm³ of a net doping of 10¹⁷ have this σ/τ, in the same unit:

```
    0.0749     0.0000    -0.2557
    0.0000     0.1108     0.0000
   -0.2557     0.0000     1.2065
```

Dividing by ne²/mₑ = 0.2818, also in that unit, gives 1/m in 1/mₑ:

```
    0.266     0.000    -0.907
    0.000     0.393     0.000
   -0.907     0.000     4.281
```

Its principal masses are 0.22 along [0 0 −1], 2.5 along [−1 0 0] and 14 along (0.98, 0.00, 0.21). The conductivity mass of grains side by side is their harmonic mean, 0.607 mₑ. The Fermi level lies 0.157 eV from the edge, inside the gap, where one parabolic band of free electrons would hold 5.84×10¹⁶ per cm³. The density-of-states mass is therefore (1.00×10¹⁷/5.84×10¹⁶)^(2/3) = 1.43 mₑ.

With four different tenths of the k-points left out of the fit, though never the two at the edges, the conductivity mass is 0.6271, 0.6114, 0.6165 and 0.6099. Its largest change, 0.020 mₑ, is taken as the error from the sampling. BoltzTraP2's four fits and sums, for both carriers, took 12 s on 4 CPUs (AMD EPYC).

Hotter carriers reach further from the edge, where a band is no longer a parabola and other valleys begin:

| Carriers | T (K) | Lightest | Middle | Heaviest | Conductivity mass | Density-of-states mass |
| --- | --- | --- | --- | --- | --- | --- |
| holes | 300 | 0.892 | 1.76 | 8.76 | 1.66 | 2.06 |
| holes | 600 | 1.52 | 3.03 | 13.2 | 2.82 | 2.34 |
| holes | 900 | 2.37 | 4.51 | 15.6 | 4.24 | 2.51 |
| electrons | 300 | 0.223 | 2.54 | 14.2 | 0.607 | 1.43 |
| electrons | 600 | 0.264 | 3.29 | 27.6 | 0.725 | 1.44 |
| electrons | 900 | 0.317 | 4.33 | over 30 | 0.881 | 1.48 |

### The undoped crystal

A band holds carriers as N = 2(m kT/2πħ²)^(3/2) levels at its edge would, with m the density-of-states mass above. Heat then excites nᵢ = √(N_c N_v) exp(−E_g/2kT) of each kind. The gap is 0.939 eV, as these bands have it, and is kept at its value for atoms at rest.

| T (K) | N_c (per cm³) | N_v (per cm³) | E_g/2kT | nᵢ (per cm³) | Fermi level above the valence top (eV) |
| --- | --- | --- | --- | --- | --- |
| 300 | 4.30×10¹⁹ | 7.39×10¹⁹ | 18.16 | 7.31×10¹¹ | 0.477 |
| 600 | 1.22×10²⁰ | 2.54×10²⁰ | 9.08 | 2.01×10¹⁶ | 0.488 |
| 900 | 2.34×10²⁰ | 5.20×10²⁰ | 6.05 | 8.19×10¹⁷ | 0.500 |

### The Hall effect

With one kind of carrier alone, a Hall measurement gives n/r in place of the carriers' density n. With one time between collisions, the factor r is 1 for a single parabolic band, and departs from it where bands are warped or where light and heavy carriers conduct together. The sums were taken on a mesh of 125×45×33. For each carrier, S is the sum of v²(−∂f/∂E) along an axis, in 1/mₑ, and A is that of the slopes times the band's curvature in the plane of two axes, in 1/mₑ². For a field along axis 3, r₃ = A₁₂/(S₁S₂), and likewise for the others. None is given where the carriers would have to move along an axis with a mass over 3, since they would hop. A time that changes with energy would raise r. The fit and these sums took 15 s on 16 CPUs (AMD EPYC).

For holes, axes 1, 2 and 3 lie along [0 0 −1], [−1 0 0] and [0 −1 0].

| T (K) | Per cm³ | S₁ | S₂ | S₃ | A₂₃ | A₁₃ | A₁₂ | r₃ |
| --- | --- | --- | --- | --- | --- | --- | --- | --- |
| 300 | 10¹⁷ | 1.121 | 0.5674 | 0.1142 | 0.05439 | 0.1209 | 0.6044 | 0.95 |
| 300 | 10¹⁹ | 1.109 | 0.5611 | 0.1118 | 0.05174 | 0.1168 | 0.5892 | 0.95 |
| 300 | 10²⁰ | 1.005 | 0.5061 | 0.09505 | 0.03198 | 0.08575 | 0.4595 | 0.90 |
| 600 | 10¹⁷ | 0.6554 | 0.3305 | 0.07683 | 0.01159 | 0.04038 | 0.2204 | 1.02 |
| 600 | 10¹⁹ | 0.6501 | 0.3278 | 0.07641 | 0.01111 | 0.03948 | 0.2161 | 1.01 |
| 600 | 10²⁰ | 0.6050 | 0.3050 | 0.07311 | 0.007349 | 0.03215 | 0.1805 | 0.98 |
| 900 | 10¹⁷ | 0.4209 | 0.2221 | 0.06540 | 0.002915 | 0.01446 | 0.1011 | 1.08 |
| 900 | 10¹⁹ | 0.4185 | 0.2209 | 0.06527 | 0.002795 | 0.01416 | 0.09968 | 1.08 |
| 900 | 10²⁰ | 0.3977 | 0.2110 | 0.06416 | 0.001816 | 0.01161 | 0.08781 | 1.05 |

For electrons, axes 1, 2 and 3 lie along [0 0 −1], [−1 0 0] and (0.98, 0.00, 0.21).

| T (K) | Per cm³ | S₁ | S₂ | S₃ | A₂₃ | A₁₃ | A₁₂ | r₃ |
| --- | --- | --- | --- | --- | --- | --- | --- | --- |
| 300 | 10¹⁷ | 4.477 | 0.3933 | 0.07036 | 0.02906 | 0.2579 | 1.764 | 1.00 |
| 300 | 10¹⁹ | 4.441 | 0.3924 | 0.06660 | 0.02754 | 0.2360 | 1.747 | 1.00 |
| 300 | 10²⁰ | 4.148 | 0.3740 | 0.04393 | 0.01732 | 0.1081 | 1.559 | 1.00 |
| 600 | 10¹⁷ | 3.795 | 0.3042 | 0.03664 | 0.01338 | 0.1076 | 1.224 | 1.06 |
| 600 | 10¹⁹ | 3.775 | 0.3016 | 0.03569 | 0.01294 | 0.1034 | 1.209 | 1.06 |
| 600 | 10²⁰ | 3.607 | 0.2771 | 0.02868 | 0.009584 | 0.07580 | 1.070 | 1.07 |
| 900 | 10¹⁷ | 3.155 | 0.2309 | 0.02220 | 0.007173 | 0.06465 | 0.8106 | 1.11 |
| 900 | 10¹⁹ | 3.141 | 0.2292 | 0.02182 | 0.007003 | 0.06339 | 0.8009 | 1.11 |
| 900 | 10²⁰ | 3.020 | 0.2140 | 0.01876 | 0.005652 | 0.05409 | 0.7171 | 1.11 |

### Limits

A mass's error bar is its largest change when a tenth of the k-points is left out of the fit. That covers the sampling alone, and not the functional or the model. Along [0 −1 0] the holes' mass is over 3, so their motion that way would be by hopping, and band transport's values along it aren't to be believed. Along (0.98, 0.00, 0.21) the electrons' mass is over 3, so their motion that way would be by hopping, and band transport's values along it aren't to be believed. Spin–orbit coupling is left out of S19, though heavy elements make up much of a band edge in the run that relaxed the cell, so that side's mass is uncertain. Any open shell's filling is the one in which the run settled, and wasn't compared with others. No Boltzmann mobility is given. Moments that heat has disordered would scatter the carriers and change their bands, which this calculation leaves out. Whether the crystal can be doped is a question for its defects.

## Thermoelectric transport in SrMnAg2I8 (S19)

The bands are VASP's, in r²SCAN, with a Hubbard U where the polymorph has one.

The values are those of state S19, which stands for the polymorph. The bands, and any rates of scattering, are those of the calculation of the carriers.

### From the bands alone

The Seebeck coefficient S is the mean entropy that a carrier takes with it, over its charge. It depends on how the time between collisions changes with energy, and not on its size, so with few carriers, all of one kind, the bands nearly settle it. Rigid bands are filled to each doping. Two simple models show how much it hangs on the scattering: one time for all carriers, and a rate in proportion to the density of states, as sound waves give. σ/τ is the conductivity for each second of that one time. A mean S is tr(σS)/tr σ, in which each direction counts by its conductivity, so off-diagonal terms can put it outside the three entries shown. The second model's rate can turn the sign of S, which is that model's doing and no prediction. Where heat excites about as many carriers as the doping gives, electrons and holes cancel in S, which then hangs on the gap and on the ratio of their times.

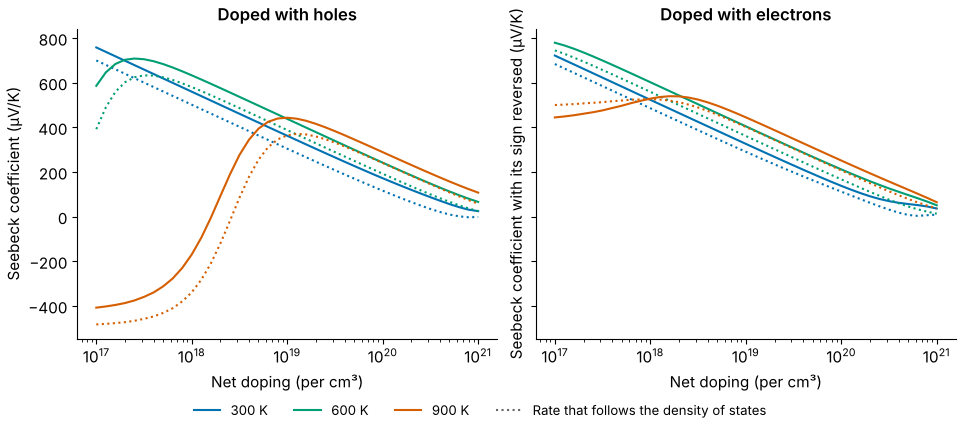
The Seebeck coefficient of SrMnAg2I8 (S19) from its bands alone, for grains side by side. Solid lines give every carrier the same time between collisions, and dotted ones a rate of scattering in proportion to the density of states.

With holes, BoltzTraP2's sums give the following, with S in μV/K:

| T (K) | Net doping per cm³ | Fermi level into the band (eV) | S xx | S yy | S zz | Mean S | Mean S in the second model | σ/τ (S/(m s)) |
| --- | --- | --- | --- | --- | --- | --- | --- | --- |
| 300 | 10¹⁷ | −0.171 | +758 | +758 | +753 | +758 | +700 | 1.69×10¹⁵ |
| 300 | 3×10¹⁷ | −0.142 | +663 | +663 | +658 | +664 | +605 | 5.08×10¹⁵ |
| 300 | 10¹⁸ | −0.111 | +560 | +559 | +554 | +560 | +502 | 1.69×10¹⁶ |
| 300 | 3×10¹⁸ | −0.083 | +466 | +465 | +460 | +466 | +407 | 5.06×10¹⁶ |
| 300 | 10¹⁹ | −0.051 | +363 | +362 | +357 | +362 | +305 | 1.67×10¹⁷ |
| 300 | 3×10¹⁹ | −0.020 | +273 | +269 | +264 | +270 | +213 | 4.91×10¹⁷ |
| 300 | 10²⁰ | +0.018 | +184 | +170 | +167 | +172 | +116 | 1.51×10¹⁸ |
| 300 | 3×10²⁰ | +0.063 | +126 | +87 | +85 | +91 | +38 | 3.60×10¹⁸ |
| 300 | 10²¹ | +0.138 | +69 | +22 | +13 | +25 | −1 | 6.08×10¹⁸ |
| 600 | 10¹⁷ | −0.403 | +809 | +767 | +509 | +586 | +392 | 1.19×10¹⁵ |
| 600 | 3×10¹⁷ | −0.348 | +774 | +731 | +687 | +707 | +633 | 3.06×10¹⁵ |
| 600 | 10¹⁸ | −0.286 | +679 | +635 | +623 | +633 | +581 | 9.99×10¹⁵ |
| 600 | 3×10¹⁸ | −0.229 | +585 | +541 | +532 | +541 | +491 | 2.99×10¹⁶ |
| 600 | 10¹⁹ | −0.167 | +482 | +437 | +429 | +438 | +388 | 9.90×10¹⁶ |
| 600 | 3×10¹⁹ | −0.109 | +389 | +343 | +335 | +344 | +294 | 2.92×10¹⁷ |
| 600 | 10²⁰ | −0.043 | +290 | +241 | +232 | +242 | +192 | 9.23×10¹⁷ |
| 600 | 3×10²⁰ | +0.025 | +208 | +152 | +141 | +152 | +104 | 2.39×10¹⁸ |
| 600 | 10²¹ | +0.122 | +132 | +71 | +49 | +66 | +25 | 5.19×10¹⁸ |
| 900 | 10¹⁷ | −0.496 | +403 | +53 | −449 | −408 | −483 | 3.05×10¹⁶ |
| 900 | 3×10¹⁷ | −0.486 | +445 | +123 | −418 | −363 | −460 | 2.84×10¹⁶ |
| 900 | 10¹⁸ | −0.456 | +540 | +323 | −269 | −169 | −339 | 2.44×10¹⁶ |
| 900 | 3×10¹⁸ | −0.394 | +595 | +503 | +147 | +258 | +61 | 2.80×10¹⁶ |
| 900 | 10¹⁹ | −0.305 | +543 | +482 | +410 | +443 | +365 | 6.88×10¹⁶ |
| 900 | 3×10¹⁹ | −0.220 | +455 | +396 | +370 | +387 | +335 | 1.97×10¹⁷ |
| 900 | 10²⁰ | −0.123 | +354 | +295 | +273 | +289 | +241 | 6.32×10¹⁷ |
| 900 | 3×10²⁰ | −0.030 | +266 | +206 | +180 | +198 | +150 | 1.72×10¹⁸ |
| 900 | 10²¹ | +0.092 | +178 | +122 | +83 | +108 | +58 | 4.27×10¹⁸ |

With four different tenths of the k-points left out of the fit, the mean S at 300 K and 10¹⁹ holes per cm³ is +362.1, +361.7, +362.3 and +359.1.

With electrons, BoltzTraP2's sums give the following, with S in μV/K:

| T (K) | Net doping per cm³ | Fermi level into the band (eV) | S xx | S yy | S zz | Mean S | Mean S in the second model | σ/τ (S/(m s)) |
| --- | --- | --- | --- | --- | --- | --- | --- | --- |
| 300 | 10¹⁷ | −0.157 | −648 | −724 | −740 | −722 | −684 | 4.64×10¹⁵ |
| 300 | 3×10¹⁷ | −0.128 | −554 | −629 | −646 | −627 | −589 | 1.39×10¹⁶ |
| 300 | 10¹⁸ | −0.097 | −450 | −526 | −542 | −524 | −486 | 4.64×10¹⁶ |
| 300 | 3×10¹⁸ | −0.068 | −356 | −431 | −447 | −429 | −392 | 1.39×10¹⁷ |
| 300 | 10¹⁹ | −0.036 | −253 | −327 | −344 | −326 | −291 | 4.60×10¹⁷ |
| 300 | 3×10¹⁹ | −0.003 | −162 | −233 | −252 | −234 | −203 | 1.36×10¹⁸ |
| 300 | 10²⁰ | +0.043 | −73 | −130 | −154 | −138 | −112 | 4.29×10¹⁸ |
| 300 | 3×10²⁰ | +0.113 | −18 | −40 | −81 | −72 | −35 | 1.12×10¹⁹ |
| 300 | 10²¹ | +0.236 | +45 | −42 | −38 | −36 | −9 | 2.82×10¹⁹ |
| 600 | 10¹⁷ | −0.366 | −594 | −704 | −789 | −779 | −745 | 4.07×10¹⁵ |
| 600 | 3×10¹⁷ | −0.310 | −610 | −678 | −720 | −704 | −662 | 1.17×10¹⁶ |
| 600 | 10¹⁸ | −0.248 | −520 | −582 | −620 | −603 | −559 | 3.88×10¹⁶ |
| 600 | 3×10¹⁸ | −0.191 | −427 | −488 | −525 | −508 | −465 | 1.16×10¹⁷ |
| 600 | 10¹⁹ | −0.128 | −324 | −385 | −422 | −405 | −362 | 3.86×10¹⁷ |
| 600 | 3×10¹⁹ | −0.068 | −230 | −290 | −328 | −311 | −268 | 1.15×10¹⁸ |
| 600 | 10²⁰ | +0.004 | −131 | −188 | −227 | −212 | −167 | 3.68×10¹⁸ |
| 600 | 3×10²⁰ | +0.089 | −46 | −103 | −142 | −130 | −80 | 9.94×10¹⁸ |
| 600 | 10²¹ | +0.223 | +38 | −75 | −53 | −51 | −13 | 2.44×10¹⁹ |
| 900 | 10¹⁷ | −0.434 | +353 | −20 | −475 | −445 | −500 | 3.30×10¹⁶ |
| 900 | 3×10¹⁷ | −0.424 | +298 | −90 | −495 | −474 | −512 | 3.60×10¹⁶ |
| 900 | 10¹⁸ | −0.394 | +87 | −284 | −534 | −529 | −526 | 4.97×10¹⁶ |
| 900 | 3×10¹⁸ | −0.332 | −257 | −453 | −534 | −527 | −492 | 1.04×10¹⁷ |
| 900 | 10¹⁹ | −0.243 | −341 | −427 | −457 | −445 | −402 | 3.21×10¹⁷ |
| 900 | 3×10¹⁹ | −0.156 | −269 | −341 | −366 | −353 | −309 | 9.48×10¹⁷ |
| 900 | 10²⁰ | −0.055 | −169 | −241 | −263 | −252 | −207 | 3.06×10¹⁸ |
| 900 | 3×10²⁰ | +0.051 | −78 | −158 | −171 | −162 | −118 | 8.37×10¹⁸ |
| 900 | 10²¹ | +0.206 | +17 | −99 | −66 | −65 | −37 | 2.07×10¹⁹ |

With four different tenths of the k-points left out of the fit, the mean S at 300 K and 10¹⁹ electrons per cm³ is −331.3, −327.8, −328.4 and −327.5.

### Limits

The error bar on a Seebeck coefficient from the bands alone is its largest change when a tenth of the k-points is left out of the fit. That covers the sampling alone, and not the functional or the model. Along [0 −1 0] the holes' mass is over 3, so their motion that way would be by hopping, and band transport's values along it aren't to be believed. Along (0.98, 0.00, 0.21) the electrons' mass is over 3, so their motion that way would be by hopping, and band transport's values along it aren't to be believed. Spin–orbit coupling is left out of S19, though heavy elements make up much of a band edge in the run that relaxed the cell, so that side's mass is uncertain. U − J is 1.8 eV on Mn d, as fixed by matching HSE06's moment in this compound. The moments were started parallel, as in the lowest of the calculated orders that fit this cell, and the cell ended with 10.0 μB. That state is kept at every temperature. That parts the two spins' edges by 149 meV for holes and 1 meV for electrons. Once heat disorders the moments both spins would count alike, which can double a band's effective density of states and add up to (k/e) ln 2 to the size of its Seebeck coefficient. Any open shell's filling is the one in which the run settled, and wasn't compared with others. No power factor is given. Moments that heat has disordered would scatter the carriers and change their bands, which this calculation leaves out. The bands are taken as rigid, and as they are at 0 K. Whether the crystal can be doped so far, or survives these temperatures, isn't decided here.
